# Simulated properties of Cr2Se2O7, polymorph S7

The nominal charges in Cr2Se2O7 are Cr +3, Se +4 and O -2. A structure search gave the polymorphs and their orderings their names. “The learned potential” is the interatomic potential of that search. Our DFT code, like VASP, is a plane-wave DFT code. r²SCAN+EpsX is a hybrid whose share of exact exchange is set by the crystal's calculated ε∞. These logs supplement a report on the compound, whose other calculations supply the inputs that aren't derived here.

S7, an ordered state, as relaxed in r²SCAN+rVV10 with no U, in fractional coordinates:
C2; a 13.714, b 10.953, c 3.925, α 90.0, β 106.2, γ 90.0
Cr 4c 0.882 0.497 0.885
Cr 2b 0.000 0.639 0.500
Cr 2b 0.000 0.355 0.500
Se 4c 0.671 0.641 0.877
Se 4c 0.338 0.376 0.476
O 2a 0.000 0.613 0.000
O 4c 0.895 0.762 0.324
O 4c 0.104 0.229 0.548
O 4c 0.903 0.497 0.405
O 2a 0.000 0.380 0.000
O 4c 0.777 0.369 0.827
O 4c 0.606 0.496 0.733
O 4c 0.774 0.620 0.726
Cr has 6 O at 1.95–2.02 Å; Se has 3 O at 1.66–1.83 Å.
By those neighbours, the Cr polyhedra share corners and edges with one another and form chains; the Se polyhedra share corners with one another and form isolated groups. All the bonds between cations and anions together form a three-dimensional network.

A calculation below may use another cell or other axes, or relax the structure again.

## Magnetism of Cr2Se2O7, polymorph S7

These runs look for the magnetic ground state. They fix a Hubbard U, try several fillings of the open shells, and go on to compare spin orders where there are any to compare.

Starting structure, polymorph S7, as r²SCAN+rVV10 relaxed it
atoms  volume (Å³ an atom)
22     12.868

Our DFT code, linear response in r²SCAN+U, polymorph S7, in a first state, with U in = Cr 4.0 eV, cell repeated 2×1×1
Crystal: 44 atoms, lattice volume = 566.189 Å³
Cr (atom 14 and its equivalents): n₀ = 4.1849, χ₀ = -0.2061 eV⁻¹, χ = -0.1182 eV⁻¹, U = 3.610 eV
Cr (atom 15 and its equivalents): n₀ = 4.1724, χ₀ = -0.2060 eV⁻¹, χ = -0.1185 eV⁻¹, U = 3.584 eV
Cr (atom 16 and its equivalents): n₀ = 4.1751, χ₀ = -0.2051 eV⁻¹, χ = -0.1184 eV⁻¹, U = 3.571 eV

Our DFT code, linear response in r²SCAN+U, polymorph S7, in the lowest state of the search below, with U in = Cr 3.59 eV, cell repeated 2×1×1
Crystal: 44 atoms, lattice volume = 566.189 Å³
Cr (atom 14 and its equivalents): n₀ = 4.1964, χ₀ = -0.2092 eV⁻¹, χ = -0.1192 eV⁻¹, U = 3.611 eV
Cr (atom 15 and its equivalents): n₀ = 4.1838, χ₀ = -0.2091 eV⁻¹, χ = -0.1195 eV⁻¹, U = 3.587 eV
Cr (atom 16 and its equivalents): n₀ = 4.1866, χ₀ = -0.2082 eV⁻¹, χ = -0.1194 eV⁻¹, U = 3.573 eV

U by element, polymorph S7. The U used comes from the state before the last search, as the mean over that element's sites, and the last column is how far it moves when recalculated in that search's lowest state
element  U used (eV)  from             change (eV)
Cr       3.59         linear response  0.01

Occupation-matrix control in r²SCAN+U, polymorph S7, Cr with 3 electrons: 12 of 12 starts converged (the shell has 10 high-spin fillings), and the lowest 10 are listed
start                  above lowest (eV an ion)  gap (eV)  moments (μB)
↑ xz yz xy, ↓ none     0.0000                    3.33      Cr |m| 2.46 to 2.48
↑ z2 xz xy, ↓ none     0.0000                    3.33      Cr |m| 2.46 to 2.48
↑ z2 yz xy, ↓ none     0.0000                    3.33      Cr |m| 2.46 to 2.48
↑ z2 xz yz, ↓ none     0.0000                    3.33      Cr |m| 2.46 to 2.48
↑ xz x2-y2 xy, ↓ none  0.0000                    3.34      Cr |m| 2.46 to 2.48
↑ yz x2-y2 xy, ↓ none  0.0000                    3.33      Cr |m| 2.46 to 2.48
↑ z2 x2-y2 xy, ↓ none  0.0000                    3.33      Cr |m| 2.46 to 2.48
↑ z2 xz x2-y2, ↓ none  0.0000                    3.33      Cr |m| 2.46 to 2.48
↑ z2 yz x2-y2, ↓ none  0.0000                    3.33      Cr |m| 2.46 to 2.48
↑ xz yz x2-y2, ↓ none  0.4868                    0.83      Cr |m| 2.40 to 2.48

Our DFT code, U-ramping in r²SCAN+U, polymorph S7 (some columns)
ramp step   1: up U = 0.0000 eV  F+E_penalty+E_count = -43399.87030371 eV  (n_scf = 21, accepted)
ramp step   2: up U = 0.2500 eV  F+E_penalty+E_count = -43399.31877328 eV  (n_scf = 11, accepted)
ramp step   3: up U = 0.5000 eV  F+E_penalty+E_count = -43398.77099894 eV  (n_scf = 11, accepted)
ramp step   4: up U = 1.0000 eV  F+E_penalty+E_count = -43397.68633901 eV  (n_scf = 12, accepted)
ramp step   5: up U = 1.5000 eV  F+E_penalty+E_count = -43396.61565711 eV  (n_scf = 12, accepted)
ramp step   6: up U = 2.2500 eV  F+E_penalty+E_count = -43395.03467794 eV  (n_scf = 13, accepted)
ramp step   7: up U = 3.0000 eV  F+E_penalty+E_count = -43393.48248092 eV  (n_scf = 13, accepted)
ramp step   8: up U = 3.5900 eV  F+E_penalty+E_count = -43392.28089808 eV  (n_scf = 13, accepted)

The routes to the ground state at that U, polymorph S7. Each is named for its start, which the run is free to leave. The fillings tried have the nominal charge's count of electrons, or one within an electron of it. Where none of them beat the state that the search began with, an element's lowest filling is that state's
route                          E (eV)        gap (eV)  moments (μB)
lowest of all                  -43392.28254  3.525     Cr +2.46,-2.44,-2.44,+2.46
each element's lowest filling  -43392.2809   3.333     Cr +2.48,+2.47,+2.46,+2.48
Our code's search              -43392.28254  3.525     Cr +2.46,-2.44,-2.44,+2.46
U-ramping                      -43392.2809   3.334     Cr +2.48,+2.47,+2.46,+2.48

Unlike fillings after relaxation of the cell and atoms in r²SCAN+U+D4, polymorph S7. The spin orders are calculated on filling 1
state      atoms  volume (Å³ an atom)  space group  E (eV)        gap (eV)  moments (μB)
filling 1  22     13.066               C2           -43394.49482  3.027     Cr +2.51,+2.50,+2.49,+2.51
filling 2  22     12.983               C2           -43389.5332   3.005     Cr +0.84,+0.83,+0.84,+0.84

The same in HSE06+D4, polymorph S7
state      E (eV)        gap (eV)  moments (μB)
filling 1  -43330.25352  3.979     Cr +2.48,+2.47,+2.47,+2.48
filling 2  -43325.96568  3.42      Cr +0.84,+0.82,+0.82,+0.84

The primitive cell to which the supercells and wavevectors below refer, and its spins, polymorph S7
a =  -1.1042   0.0001   3.7941  (Å; length 3.952)
b =   6.8953  -5.4942  -0.0027  (Å; length 8.817)
c =   6.8956   5.4945  -0.0023  (Å; length 8.817)
element  fractional position   moment (μB)
Cr       0.8841 0.3848 0.3790  +2.51
Cr       0.4993 0.3608 0.6393  +2.50
Cr       0.4993 0.6451 0.3549  +2.49
Cr       0.1145 0.6211 0.6153  +2.51

Collinear spin orders in r²SCAN+U, polymorph S7: the lowest 14 of 21, each against parallel spins in its own supercell (rows of the matrix on the primitive cell)
supercell    spins         above parallel (meV a primitive cell)  gap (eV)
100/011/002  uuuudddd      -0.793                                 3.20
100/010/003  uuuuuuuudddd  -0.700                                 3.06
100/010/001  uddu          4.986                                  3.18
101/012/003  uuududduduuu  5.410                                  3.41
100/011/002  udduduud      6.013                                  3.09
102/012/003  uuududduduuu  6.045                                  3.40
102/012/003  uuuuddduuddd  6.153                                  3.56
101/012/003  uuuuddduuddd  6.346                                  3.52
200/010/001  uuuddddu      8.612                                  3.67
101/011/002  uuuddddu      8.684                                  3.69
100/010/001  uudu          12.527                                 3.15
100/010/001  uuud          16.027                                 3.11
200/010/001  udduduud      22.133                                 3.69
101/011/002  uuuudddd      22.263                                 3.70

The order that is called the lowest from here on, polymorph S7
uuuudddd in 100/011/002

Heisenberg fit, E = −Σ J s·s′ over pairs of unit spins within 7.0 Å, polymorph S7: 21 orders, rms energy 19.067 meV, rms miss of an order that is left out 1.062 meV
pair   distance (Å)  pairs a cell  J (meV)  error (meV)
Cr–Cr  2.96–2.97     8             0.215    0.044
Cr–Cr  3.12–3.13     2             6.527    0.101
Cr–Cr  3.95–3.95     4             0.844    0.044
Cr–Cr  5.04–5.04     4             -0.067   0.054
Cr–Cr  6.33–6.33     8             0.125    0.037
Cr–Cr  6.40–6.41     4             -0.139   0.052
Cr–Cr  6.79–6.79     2             0.032    0.078
Cr–Cr  6.82–6.82     2             0.082    0.076

Our DFT code, HSE06, polymorph S7, the lowest order, run in supercell 100/011/002
Crystal: 44 atoms, lattice volume = 574.919 Å³
Magnetization: 0.0000 μB (204.0000 up, 204.0000 down)
Absolute magnetization: 24.8556 μB (∫|ρ↑−ρ↓|, with the PAW one-centre terms)
E sigma→0 (E₀):  -86651.179028 eV

Our DFT code, HSE06, polymorph S7, a rival (uuuu in 100/010/001), run in supercell 100/011/002
Crystal: 44 atoms, lattice volume = 574.919 Å³
Magnetization: 24.0000 μB (216.0000 up, 192.0000 down)
Absolute magnetization: 24.9348 μB (∫|ρ↑−ρ↓|, with the PAW one-centre terms)
E sigma→0 (E₀):  -86651.177155 eV

That rival above the lowest order, polymorph S7. It is the closest among the orders that fit one supercell with the lowest, kept their moments before the hybrid and differ from it in the fitted pairs' alignments. The hybrid's difference is rounded to a hundredth of a meV
functional  meV a primitive cell
r²SCAN+U    0.793
HSE06       0.940
other orders that lie below that rival in r²SCAN+U and weren't run in HSE06: 1, the nearest within 0.094 meV of the lowest

Classical Monte Carlo on the fitted couplings, without anisotropy, polymorph S7. The order parameter m is the root of the spins' share in their strongest wavevector, and the other columns are the largest cell's. χ is from the net moment's mean square with nothing subtracted, so in a cell with a net moment it grows with the cell
T (K)  m, 512 spins  m, 1728 spins  m, 4096 spins  C (k_B a spin)  χ (μB/T a spin)  net moment / saturation  wavevector
3.25   0.873         0.874          0.869          0.71            0.831            0.020                    0 0.5 0.5
4.32   0.822         0.821          0.822          1.07            0.891            0.023                    0 0.5 0.5
5.34   0.769         0.773          0.774          1.14            0.928            0.027                    0 0.5 0.5
7.08   0.691         0.683          0.691          1.09            0.787            0.028                    0 0.5 0.5
9.4    0.492         0.488          0.473          1.35            1.06             0.038                    0 0.5 0.5
11.6   0.370         0.279          0.226          1.34            0.981            0.041                    0 0.5 0.375
15.4   0.289         0.180          0.125          1.21            0.595            0.037                    0 0.5 0.375
20     0.237         0.140          0.097          0.86            0.362            0.033                    0 0.5 0.375
25.3   0.204         0.122          0.083          0.69            0.217            0.029                    0 0.375 0.375

Peaks in that Monte Carlo, polymorph S7
spins  peak of m's variance (K)  maximum of smoothed C (K)  its height (k_B a spin)
512    8.96                      12.5                       1.34
1728   9.98                      11.6                       1.49
4096   10.79                     10.8                       1.44
peak of m's variance for 8 sets of couplings drawn from the fit's errors, each cooled through half as many temperatures, 512 spins (K): 14.42, 12.17, 12.23, 14.47, 7.98, 9.72, 12.74, 12.2
their standard deviation (K): 2.2
m at the lowest temperature (0.79 K), from the smallest cell to the largest: 0.971, 0.970, 0.970
the largest cell's strongest wavevector at the 40 temperatures below the peak: 0 0.5 0.5 at 40
its highest m there: 0.970

The lowest order after its own relaxation in r²SCAN+U+D4, polymorph S7. A supercell has its own k-mesh, so this energy doesn't compare with the primitive cell's
state         atoms  volume (Å³ an atom)  space group  E (eV)        gap (eV)  moments (μB)
lowest order  44     13.066               C2           -86788.98835  3.205     Cr +2.51,+2.50,+2.49,+2.51,-2.51,-2.50,-2.49,-2.51



Our DFT code, the lowest of the runs with spin–orbit coupling, polymorph S7. Fully relativistic potentials give this energy a zero of its own.
r²SCAN+U gives a shell that isn't half full too little orbital moment, in an f shell by several times, so its orbital and total moments here are unreliable
Magnetization: |M| = 0.0000 μB,  M = (+0.0000, +0.0000, +0.0000) μB
E sigma→0 (E₀):  -86749.613127 eV
--- Hubbard shell moments (per corrected site; Tr N in electrons; μ in μ_B) ---
  shell 0 (Cr): Tr N=4.1848  μ_S=(-0.0000, +2.9119, +0.0000)  μ_L=(+0.0001, -0.0283, -0.0001)  μ=(+0.0000, +2.8836, -0.0001)
  shell 1 (Cr): Tr N=4.1716  μ_S=(-0.0000, +2.9027, +0.0000)  μ_L=(+0.0000, -0.0263, -0.0000)  μ=(+0.0000, +2.8764, -0.0000)
  shell 2 (Cr): Tr N=4.1743  μ_S=(+0.0000, +2.9013, -0.0000)  μ_L=(+0.0000, -0.0264, +0.0000)  μ=(+0.0000, +2.8749, +0.0000)
  shell 3 (Cr): Tr N=4.1848  μ_S=(+0.0000, +2.9119, -0.0000)  μ_L=(-0.0001, -0.0283, +0.0001)  μ=(-0.0000, +2.8836, +0.0001)
  shell 4 (Cr): Tr N=4.1848  μ_S=(+0.0000, -2.9119, -0.0000)  μ_L=(-0.0001, +0.0283, +0.0001)  μ=(-0.0000, -2.8836, +0.0001)
  (the other shells' lines are left out)

Our DFT code, high-frequency dielectric tensor by linear response in HSE06, polymorph S7, and the hybrid's share of exact exchange
  3.836    0.000    0.139
  0.000    4.202    0.000
  0.139    0.000    3.438
3 / trace = 3 / 11.476 = 0.261
Our DFT code warned that the k-mesh looks too coarse for this response.

On the structure relaxed in r2SCAN+EpsX+D4, polymorph S7 (44 atoms, C2, 12.649 Å³ an atom). The gaps are between the points of a coarse k-mesh, and so are upper limits
method and order                E (eV)        gap (eV)  net moment (μB)  moments (μB)
r2SCAN+EpsX+D4, lowest order    -86775.49924  5.726     0.0              Cr +2.47,+2.46,+2.45,+2.47,-2.47,-2.46,-2.45,-2.47
r2SCAN+EpsX+D4, parallel spins  -86775.49706  5.551     24.0             Cr +2.47,+2.46,+2.45,+2.47,+2.47,+2.46,+2.45,+2.47
HSE06+D4, lowest order          -86660.67832  4.03      0.0              Cr +2.45,+2.44,+2.43,+2.45,-2.45,-2.44,-2.43,-2.45

The lowest order's own cell after that relaxation, and its moments over 0.3 μB, polymorph S7
a =   1.0866  -0.0000  -3.7560  (Å; length 3.910)
b =   0.0000 -10.8550  -0.0000  (Å; length 10.855)
c = -12.5594   0.0000  -3.7730  (Å; length 13.114)
element  fractional position   moment (μB)
Cr       0.9966 0.5028 0.1176  +2.47
Cr       0.5008 0.3607 1.0000  +2.46
Cr       0.5008 0.6450 1.0000  +2.45
Cr       0.0049 0.5028 0.8823  +2.47
Cr       0.4966 0.0028 0.6176  -2.47
Cr       0.0008 0.8607 0.5000  -2.46
Cr       0.0008 0.1450 0.5000  -2.45
Cr       0.5049 0.0028 0.3823  -2.47

### Limits

An order is the lowest only among the collinear ones that were tried, and on the one state of the open shells that they started from. Any temperature is for classical spins with fitted couplings. For an open f shell that isn't half filled, those leave out the shell's large anisotropy, and the temperature is no prediction.

## Charges and bonding of Cr2Se2O7 in polymorph S7

It is one ordered structure, in space group C2.

Bader's analysis divides space at the surfaces across which the electron density has no gradient, so that each nucleus has a basin. The basins were found in the density of all electrons, rebuilt from the projector-augmented waves, with the weights of Yu and Trinkle in critic2. The smooth valence density was then added up in them, since a grid can't resolve the cusps at the nuclei.

The cell has 22 atoms, and these vectors in Å, which fix the axes x, y and z and all fractional coordinates: a₁ = (-1.0950, 0.0000, 3.7688); a₂ = (6.8570, -5.4766, 0.0031); a₃ = (6.8570, 5.4766, 0.0031). The density is that of r²SCAN+rVV10 in VASP at 600 eV, on a 6×3×3 mesh of k-points, and is tabulated on a grid of 60×128×128 points. A Hubbard U − J of 2.2 eV on the d shell of Cr is added, as calculated in VASP for this composition, chosen within the range tried to match HSE06's moment, and the structure is kept as it was relaxed, without a U and with the relaxation's own spins. The spins are in the lowest collinear order that was found for a cell of 22 atoms, with all parallel.

```
       N       E                     dE             d eps       ncg     rms          rms(c)
DAV:   1     0.399626271129E+04    0.39963E+04   -0.78449E+04  9712   0.206E+03
DAV:   2     0.598360754029E+03   -0.33979E+04   -0.32576E+04 12260   0.112E+03
DAV:   3    -0.163025938810E+03   -0.76139E+03   -0.70406E+03 16048   0.567E+02
DAV:   4    -0.302751130648E+03   -0.13973E+03   -0.13155E+03 17040   0.309E+02
DAV:   5    -0.321266795719E+03   -0.18516E+02   -0.17628E+02 16752   0.936E+01
DAV:   6    -0.324349204844E+03   -0.30824E+01   -0.29130E+01 17000   0.384E+01    0.493E+01
DAV:   7    -0.233442279840E+03    0.90907E+02   -0.86939E+01 15776   0.109E+02    0.248E+01
DAV:   8    -0.231797882111E+03    0.16444E+01   -0.31971E+01 16632   0.501E+01    0.189E+01
DAV:   9    -0.232361495695E+03   -0.56361E+00   -0.47534E+00 17192   0.171E+01    0.139E+01
DAV:  10    -0.232703917136E+03   -0.34242E+00   -0.35552E+00 16664   0.212E+01    0.461E+00
DAV:  11    -0.232929324260E+03   -0.22541E+00   -0.11395E+00 16560   0.695E+00    0.212E+00
DAV:  12    -0.232905934306E+03    0.23390E-01   -0.10601E-01 17264   0.326E+00    0.148E+00
DAV:  13    -0.232893050943E+03    0.12883E-01   -0.96382E-02 16120   0.306E+00    0.562E-01
DAV:  14    -0.232893496857E+03   -0.44591E-03   -0.31221E-02 17088   0.235E+00    0.311E-01
DAV:  15    -0.232892976200E+03    0.52066E-03   -0.58183E-03 16096   0.738E-01    0.145E-01
DAV:  16    -0.232893331180E+03   -0.35498E-03   -0.13495E-03 15776   0.381E-01    0.692E-02
DAV:  17    -0.232893537325E+03   -0.20615E-03   -0.46006E-04 16128   0.283E-01    0.756E-02
DAV:  18    -0.232893511564E+03    0.25761E-04   -0.16522E-04 14136   0.149E-01    0.212E-02
DAV:  19    -0.232893513135E+03   -0.15712E-05   -0.62910E-05 12672   0.616E-02
   1 F= -.23289351E+03 E0= -.23289351E+03  d E =-.909676E-12  mag=    12.0001
```

This is critic2's table, with the atoms in order of atomic number. Volumes are in bohr³, each of 0.14818 Å³. The last column has the valence electrons in each basin, and the columns cp, ncp and mult, which label the sites, aren't used. Nor are Pop and Lap, the sums of the whole density and its Laplacian, which the cusps spoil.

```
* Integrated atomic properties
# Integrable properties 1 to 4
# Id   cp   ncp   Name  Z   mult     Volume            Pop             Lap          electrons
  1    1    1      O    8   --   8.02192453E+01  9.20795487E+00 -3.03888732E+00  7.24319386E+00
  2    2    2      O    8   --   9.69764848E+01  9.12552031E+00  1.00116849E+00  7.09926684E+00
  3    3    2      O    8   --   9.69764848E+01  9.12552031E+00  1.00116849E+00  7.09926684E+00
  4    4    3      O    8   --   9.76089311E+01  9.11552452E+00  6.16207021E-02  7.09902498E+00
  5    5    4      O    8   --   7.85871779E+01  9.27175328E+00 -3.31168554E-01  7.24902873E+00
  6    6    4      O    8   --   7.85871779E+01  9.27175328E+00 -3.31168554E-01  7.24902873E+00
  7    7    3      O    8   --   9.76089311E+01  9.11552452E+00  6.16207021E-02  7.09902498E+00
  8    8    5      O    8   --   7.96040601E+01  9.24022348E+00 -5.14982668E-01  7.24802638E+00
  9    9    6      O    8   --   8.96148892E+01  9.09183897E+00  2.06482157E-02  7.10667793E+00
  10   10   7      O    8   --   1.07314055E+02  9.18250183E+00  4.91683538E-03  7.02398682E+00
  11   11   7      O    8   --   1.07314055E+02  9.18250183E+00  4.91683525E-03  7.02398682E+00
  12   12   8      O    8   --   9.16612003E+01  9.09047240E+00  4.06244456E-01  7.11791156E+00
  13   13   6      O    8   --   8.96148892E+01  9.09183897E+00  2.06482157E-02  7.10667793E+00
  14   14   8      O    8   --   9.16612003E+01  9.09047240E+00  4.06244456E-01  7.11791156E+00
  15   15   9      Cr   24  --   5.18875036E+01  2.14137845E+01  3.12566713E-01  1.20822143E+01
  16   16   10     Cr   24  --   5.17211408E+01  2.39524044E+01  7.15153305E-01  1.20628484E+01
  17   17   11     Cr   24  --   5.16133346E+01  2.12262803E+01  6.45632299E-01  1.20684017E+01
  18   18   9      Cr   24  --   5.18875036E+01  2.14137845E+01  3.12566713E-01  1.20822143E+01
  19   19   12     Se   34  --   1.00956366E+02  3.14984829E+01 -3.14371343E-01  3.94644056E+00
  20   20   12     Se   34  --   1.00956366E+02  3.14984829E+01 -3.14371343E-01  3.94644056E+00
  21   21   13     Se   34  --   1.09022137E+02  3.04654200E+01 -6.50833250E-02  3.96421374E+00
  22   22   13     Se   34  --   1.09022137E+02  3.04654200E+01 -6.50833248E-02  3.96421374E+00
------------------------------------------------------------------------------------------------
  Sum                            1.91041527E+03  3.40137460E+02 -2.26518804E-12  1.64000001E+02
```

critic2 took 6.1 s, reading the grids included, with 16 threads (AMD EPYC).

The basins hold 164.000 of the cell's 164 valence electrons, and fill 283.09 of its 283.09 Å³. An atom's charge is the valence count that the calculation gives it, less the electrons N in its basin. Its radius is that of a sphere of the basin's volume.

The moments are sums of VASP's spin density in soft-edged spheres round the atoms, as large as can be without overlapping (radii Cr 0.89 Å). They miss the spin between the spheres, so they can lie below VASP's projected moments.

| Site | Atoms | Fractional position | Valence | N | Charge (e) | Volume (Å³) | Radius (Å) | Moment in a sphere (μB) |
| --- | --- | --- | --- | --- | --- | --- | --- | --- |
| Cr1 | 2 | 0.885 0.385 0.379 | 14 | 12.082 | +1.918 | 7.69 | 1.22 | +2.45, +2.45 |
| Cr2 | 1 | 0.500 0.361 0.639 | 14 | 12.063 | +1.937 | 7.66 | 1.22 | +2.45 |
| Cr3 | 1 | 0.500 0.645 0.355 | 14 | 12.068 | +1.932 | 7.65 | 1.22 | +2.45 |
| Se1 | 2 | 0.877 0.030 0.312 | 6 | 3.946 | +2.054 | 14.96 | 1.53 | +0.01, +0.01 |
| Se2 | 2 | 0.476 0.962 0.714 | 6 | 3.964 | +2.036 | 16.16 | 1.57 | +0.01, +0.01 |
| O1 | 1 | 0.000 0.387 0.613 | 6 | 7.243 | -1.243 | 11.89 | 1.42 | +0.01 |
| O2 | 2 | 0.324 0.133 0.657 | 6 | 7.099 | -1.099 | 14.37 | 1.51 | 0.00, 0.00 |
| O3 | 2 | 0.548 0.875 0.333 | 6 | 7.099 | -1.099 | 14.46 | 1.51 | 0.00, 0.00 |
| O4 | 2 | 0.405 0.405 0.400 | 6 | 7.249 | -1.249 | 11.65 | 1.41 | +0.01, +0.01 |
| O5 | 1 | 0.000 0.620 0.380 | 6 | 7.248 | -1.248 | 11.80 | 1.41 | +0.01 |
| O6 | 2 | 0.827 0.408 0.146 | 6 | 7.107 | -1.107 | 13.28 | 1.47 | 0.00, 0.00 |
| O7 | 2 | 0.733 0.110 0.102 | 6 | 7.024 | -1.024 | 15.90 | 1.56 | +0.01, +0.01 |
| O8 | 2 | 0.726 0.154 0.393 | 6 | 7.118 | -1.118 | 13.58 | 1.48 | 0.00, 0.00 |

For an error bar the charges were found again in r²SCAN+U with lighter settings: 500 eV, a 3×1×1 mesh, a grid of 48×108×108 points and no rVV10.

```
* Integrated atomic properties
# Integrable properties 1 to 4
# Id   cp   ncp   Name  Z   mult     Volume            Pop             Lap          electrons
  1    1    1      O    8   --   8.00153071E+01  9.36738296E+00  2.49731333E+01  7.24422840E+00
  2    2    2      O    8   --   9.72385625E+01  9.07089584E+00  8.51283666E+00  7.10089395E+00
  3    3    2      O    8   --   9.72385625E+01  9.07089584E+00  8.51283666E+00  7.10089395E+00
  4    4    3      O    8   --   9.78493760E+01  9.07753417E+00  2.79764189E-01  7.09979878E+00
  5    5    4      O    8   --   7.83801169E+01  9.20907050E+00  8.37574703E+00  7.24826518E+00
  6    6    4      O    8   --   7.83801169E+01  9.20907050E+00  8.37574703E+00  7.24826518E+00
  7    7    3      O    8   --   9.78493760E+01  9.07753417E+00  2.79764188E-01  7.09979878E+00
  8    8    5      O    8   --   7.92768554E+01  9.66656838E+00  1.09310921E+00  7.24506335E+00
  9    9    6      O    8   --   8.98820057E+01  9.14358851E+00 -1.53773100E+00  7.10868361E+00
  10   10   7      O    8   --   1.07686335E+02  9.21728771E+00 -8.04701907E-01  7.02659823E+00
  11   11   7      O    8   --   1.07686335E+02  9.21728771E+00 -8.04701907E-01  7.02659823E+00
  12   12   8      O    8   --   9.18508390E+01  9.06880798E+00 -3.68454115E-01  7.11849790E+00
  13   13   6      O    8   --   8.98820057E+01  9.14358851E+00 -1.53773100E+00  7.10868361E+00
  14   14   8      O    8   --   9.18508390E+01  9.06880798E+00 -3.68454116E-01  7.11849790E+00
  15   15   9      Cr   24  --   5.19269646E+01  2.08470026E+01  5.87391831E-01  1.20807293E+01
  16   16   10     Cr   24  --   5.16898373E+01  5.09972375E+01 -6.00056578E+01  1.20600426E+01
  17   17   11     Cr   24  --   5.16602724E+01  2.17324244E+01 -6.04346083E-02  1.20685085E+01
  18   18   9      Cr   24  --   5.19269646E+01  2.08470026E+01  5.87391831E-01  1.20807293E+01
  19   19   12     Se   34  --   1.00592776E+02  3.12876452E+01  1.52938452E-01  3.94577699E+00
  20   20   12     Se   34  --   1.00592776E+02  3.12876452E+01  1.52938452E-01  3.94577699E+00
  21   21   13     Se   34  --   1.08479523E+02  3.82865687E+01  1.80213382E+00  3.96183252E+00
  22   22   13     Se   34  --   1.08479523E+02  3.82865687E+01  1.80213382E+00  3.96183252E+00
------------------------------------------------------------------------------------------------
  Sum                            1.91041527E+03  3.82180416E+02 -9.27036226E-13  1.63999996E+02
```

critic2 took 1.6 s, reading the grids included, with 16 threads (AMD EPYC).

Then they were found with those settings in the hybrid HSE06, with no U.

```
       N       E                     dE             d eps       ncg     rms          rms(c)
DAV:   1    -0.204113257535E+03   -0.20411E+03   -0.26733E+00  1344   0.158E+01    0.134E+00
DAV:   2    -0.204152241828E+03   -0.38984E-01   -0.23748E-01  1688   0.404E+00    0.109E+00
DAV:   3    -0.204144632736E+03    0.76091E-02   -0.20222E-02  1712   0.138E+00    0.793E-01
DAV:   4    -0.204140970765E+03    0.36620E-02   -0.61402E-03  1552   0.741E-01    0.561E-01
DAV:   5    -0.204139400921E+03    0.15698E-02   -0.13299E-03   928   0.433E-01    0.414E-01
DAV:   6    -0.204138671956E+03    0.72897E-03   -0.15855E-03   856   0.387E-01    0.302E-01
DAV:   7    -0.204138337677E+03    0.33428E-03   -0.70820E-04   576   0.336E-01    0.224E-01
DAV:   8    -0.204138182331E+03    0.15535E-03   -0.56965E-04   560   0.349E-01    0.166E-01
DAV:   9    -0.204138131309E+03    0.51022E-04   -0.59867E-04   576   0.331E-01    0.123E-01
DAV:  10    -0.204138126741E+03    0.45677E-05   -0.46577E-04   592   0.337E-01    0.910E-02
DAV:  11    -0.204138146595E+03   -0.19854E-04   -0.44395E-04   544   0.283E-01    0.680E-02
DAV:  12    -0.204138170935E+03   -0.24341E-04   -0.34180E-04   544   0.301E-01    0.501E-02
DAV:  13    -0.204138198182E+03   -0.27247E-04   -0.30502E-04   544   0.227E-01    0.379E-02
DAV:  14    -0.204138220031E+03   -0.21849E-04   -0.22398E-04   544   0.250E-01
   1 F= -.20413822E+03 E0= -.20413822E+03  d E =-.324633E-22  mag=    12.0000
```

```
* Integrated atomic properties
# Integrable properties 1 to 4
# Id   cp   ncp   Name  Z   mult     Volume            Pop             Lap          electrons
  1    1    1      O    8   --   7.97682605E+01  9.36557931E+00  2.51089648E+01  7.24221674E+00
  2    2    2      O    8   --   9.75527345E+01  9.08507618E+00  8.51606855E+00  7.11493747E+00
  3    3    2      O    8   --   9.75529057E+01  9.08507694E+00  8.51607674E+00  7.11493807E+00
  4    4    3      O    8   --   9.81547049E+01  9.09173655E+00  3.88982470E-02  7.11385543E+00
  5    5    4      O    8   --   7.81984974E+01  9.20794109E+00  8.45128609E+00  7.24686862E+00
  6    6    4      O    8   --   7.81983690E+01  9.20794289E+00  8.45130158E+00  7.24687103E+00
  7    7    3      O    8   --   9.81546459E+01  9.09173831E+00  3.90611364E-02  7.11385806E+00
  8    8    5      O    8   --   7.90747934E+01  9.66533463E+00  1.08666103E+00  7.24375265E+00
  9    9    6      O    8   --   9.01997214E+01  9.15839540E+00 -1.35334953E+00  7.12337040E+00
  10   10   7      O    8   --   1.08424991E+02  9.24262576E+00 -6.24389434E-01  7.05165833E+00
  11   11   7      O    8   --   1.08425021E+02  9.24262176E+00 -6.24450880E-01  7.05165354E+00
  12   12   8      O    8   --   9.21720217E+01  9.08260792E+00 -3.76431802E-01  7.13216252E+00
  13   13   6      O    8   --   9.01996714E+01  9.15839730E+00 -1.35310897E+00  7.12337193E+00
  14   14   8      O    8   --   9.21720919E+01  9.08260828E+00 -3.76425885E-01  7.13216234E+00
  15   15   9      Cr   24  --   5.22238148E+01  2.08519505E+01  6.08332278E-01  1.20855502E+01
  16   16   10     Cr   24  --   5.19754221E+01  5.10037239E+01 -5.98756158E+01  1.20651974E+01
  17   17   11     Cr   24  --   5.19429620E+01  2.17369953E+01  5.32099396E-04  1.20729342E+01
  18   18   9      Cr   24  --   5.22237998E+01  2.08519489E+01  6.08301968E-01  1.20855490E+01
  19   19   12     Se   34  --   9.94918542E+01  3.12422815E+01  1.67565214E-01  3.90127304E+00
  20   20   12     Se   34  --   9.94921641E+01  3.12422774E+01  1.67583763E-01  3.90127547E+00
  21   21   13     Se   34  --   1.07408461E+02  3.82420261E+01  1.41155247E+00  3.91826989E+00
  22   22   13     Se   34  --   1.07408363E+02  3.82420295E+01  1.41158628E+00  3.91826932E+00
------------------------------------------------------------------------------------------------
  Sum                            1.91041527E+03  3.82180915E+02  1.02229336E-12  1.63999996E+02
```

The error bar is the root of the sum of the squares of the two changes in each element's mean. It covers the settings and the choice between these two functionals, and not the choice of how to divide space.

| Element | First run (e) | Lighter settings (e) | HSE06 (e) | ± |
| --- | --- | --- | --- | --- |
| Cr | +1.926 | +1.928 | +1.923 | 0.005 |
| Se | +2.045 | +2.046 | +2.090 | 0.044 |
| O | -1.134 | -1.135 | -1.147 | 0.011 |

Hirshfeld's rule divides space otherwise. It shares the density at each point among the atoms in proportion to their free, neutral densities, and usually gives smaller charges. Here it was applied to the smooth valence density of the first run.

```
* Integrated atomic properties
# Integrable properties 1 to 4
# Id   cp   ncp   Name  Z   mult     Volume            Pop             Lap          electrons
  1    1    1      O    8   --   5.26483607E+01  8.35818745E+00 -2.13699311E+00  6.39734950E+00
  2    2    2      O    8   --   6.47689565E+01  8.31170851E+00 -1.95669574E+00  6.26931192E+00
  3    3    2      O    8   --   6.47689565E+01  8.31170851E+00 -1.95669574E+00  6.26931192E+00
  4    4    3      O    8   --   6.53636952E+01  8.30887325E+00 -1.94731303E+00  6.27645977E+00
  5    5    4      O    8   --   5.20665552E+01  8.41894141E+00 -2.15607078E+00  6.40011808E+00
  6    6    4      O    8   --   5.20665552E+01  8.41894141E+00 -2.15607078E+00  6.40011808E+00
  7    7    3      O    8   --   6.53636952E+01  8.30887325E+00 -1.94731303E+00  6.27645977E+00
  8    8    5      O    8   --   5.22559186E+01  8.38645370E+00 -2.16085790E+00  6.39814601E+00
  9    9    6      O    8   --   6.09793058E+01  8.27973027E+00 -2.02829958E+00  6.27969952E+00
  10   10   7      O    8   --   7.45490961E+01  8.41068488E+00 -2.05290715E+00  6.23130368E+00
  11   11   7      O    8   --   7.45490961E+01  8.41068488E+00 -2.05290715E+00  6.23130368E+00
  12   12   8      O    8   --   6.21641394E+01  8.27629613E+00 -1.99426544E+00  6.28904252E+00
  13   13   6      O    8   --   6.09793058E+01  8.27973027E+00 -2.02829958E+00  6.27969952E+00
  14   14   8      O    8   --   6.21641394E+01  8.27629613E+00 -1.99426544E+00  6.28904252E+00
  15   15   9      Cr   24  --   1.02373482E+02  2.27892051E+01  3.66467725E+00  1.34474306E+01
  16   16   10     Cr   24  --   1.09127326E+02  2.53292907E+01  3.66612135E+00  1.34306529E+01
  17   17   11     Cr   24  --   1.07754106E+02  2.26033793E+01  3.69139735E+00  1.34360857E+01
  18   18   9      Cr   24  --   1.02373482E+02  2.27892051E+01  3.66467725E+00  1.34474306E+01
  19   19   12     Se   34  --   1.52801834E+02  3.29916180E+01  3.51059436E+00  5.48669331E+00
  20   20   12     Se   34  --   1.52801834E+02  3.29916180E+01  3.51059436E+00  5.48669331E+00
  21   21   13     Se   34  --   1.59247716E+02  3.19430170E+01  3.43044627E+00  5.48882422E+00
  22   22   13     Se   34  --   1.59247716E+02  3.19430170E+01  3.43044627E+00  5.48882422E+00
------------------------------------------------------------------------------------------------
  Sum                            1.91041527E+03  3.40137460E+02  4.16338075E-11  1.64000001E+02
```

critic2 took 9.4 s, reading the grids included, with 16 threads (AMD EPYC).

| Element | Valence | Mean N | Hirshfeld charge (e) | Bader charge (e) |
| --- | --- | --- | --- | --- |
| Cr | 14 | 13.440 | +0.560 | +1.926 |
| Se | 6 | 5.488 | +0.512 | +2.045 |
| O | 6 | 6.306 | -0.306 | -1.134 |

The nominal charges are oxidation states that were assumed with the composition, and not calculated, so they need not be this structure's. Against them the mean Bader charges are Cr +1.93 for +3 (64%), Se +2.04 for +4 (51%) and O -1.13 for -2 (57%).

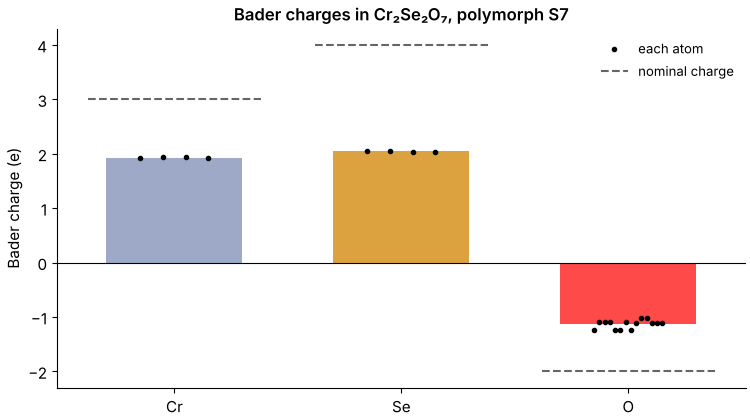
The Bader charge of each atom (dots) and each element's mean (bars), with the assumed nominal charges (dashed).

Neighbours are pairs with no third atom in the sphere that they span, and within 1.2 times either atom's nearest distance, with each distance scaled by the two covalent radii. A contact with under a fifth of the density of the densest one between the same elements is left out, as is one whose line dips twice. Along each pair's straight line the density of all electrons was interpolated, and its least value found. That lies close to the bond critical point of an unbent bond. It is low where closed shells touch, and higher where electrons are shared. Its place divides the distance into two radii.

| Pair | Distance (Å) | In the cell | Least density (e/Å³) | First radius (Å) | Second radius (Å) |
| --- | --- | --- | --- | --- | --- |
| Se2–O2 | 1.661 | 2 | 1.549 | 0.80 | 0.86 |
| Se1–O3 | 1.667 | 2 | 1.532 | 0.80 | 0.87 |
| Se2–O6 | 1.693 | 2 | 1.462 | 0.81 | 0.88 |
| Se1–O8 | 1.694 | 2 | 1.456 | 0.81 | 0.88 |
| Se2–O7 | 1.824 | 2 | 1.100 | 0.88 | 0.95 |
| Se1–O7 | 1.832 | 2 | 1.080 | 0.88 | 0.95 |
| Cr3–O3 | 1.951 | 2 | 0.596 | 0.96 | 1.00 |
| Cr2–O2 | 1.956 | 2 | 0.582 | 0.96 | 1.00 |
| Cr1–O8 | 1.970 | 2 | 0.583 | 0.97 | 1.00 |
| Cr1–O6 | 1.974 | 2 | 0.578 | 0.95 | 1.03 |
| Cr1–O4 | 1.979 | 2 | 0.589 | 0.95 | 1.03 |
| Cr3–O5 | 1.982 | 2 | 0.585 | 0.95 | 1.03 |
| Cr2–O1 | 1.983 | 2 | 0.585 | 0.95 | 1.03 |
| Cr1–O4 | 1.984 | 2 | 0.581 | 0.95 | 1.03 |
| Cr1–O1 | 2.011 | 2 | 0.570 | 0.97 | 1.05 |
| Cr2–O4 | 2.011 | 2 | 0.570 | 0.97 | 1.05 |
| Cr1–O5 | 2.016 | 2 | 0.561 | 0.97 | 1.05 |
| Cr3–O4 | 2.018 | 2 | 0.557 | 0.97 | 1.05 |

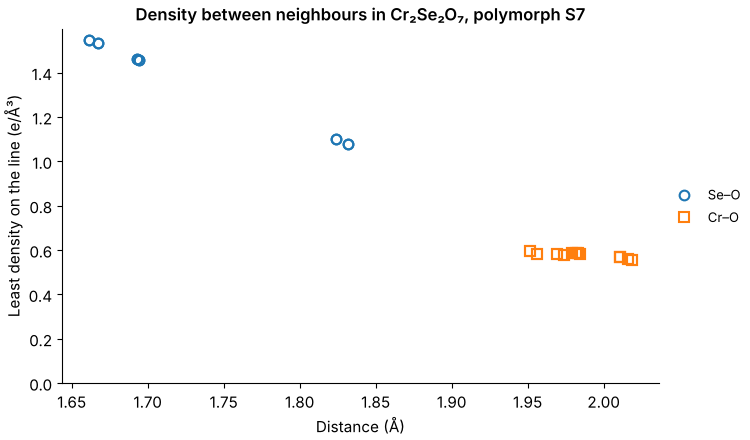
The least electron density on the straight line between each pair of neighbours, against their distance.

This is the density in e/Å³ along the densest contact of each pair of elements, against the share of the way from the first atom to the second.

| Share | Se–O, 1.66 Å | Cr–O, 1.95 Å |
| --- | --- | --- |
| 0.15 | 80.6 | 16.4 |
| 0.20 | 35.9 | 11.4 |
| 0.25 | 14 | 6.61 |
| 0.30 | 5.67 | 3.4 |
| 0.35 | 2.79 | 1.71 |
| 0.40 | 1.85 | 0.943 |
| 0.45 | 1.57 | 0.646 |
| 0.50 | 1.57 | 0.602 |
| 0.55 | 1.72 | 0.717 |
| 0.60 | 2.02 | 0.983 |
| 0.65 | 2.49 | 1.44 |
| 0.70 | 3.17 | 2.16 |
| 0.75 | 4.1 | 3.25 |
| 0.80 | 5.22 | 4.77 |
| 0.85 | 7.09 | 6.63 |

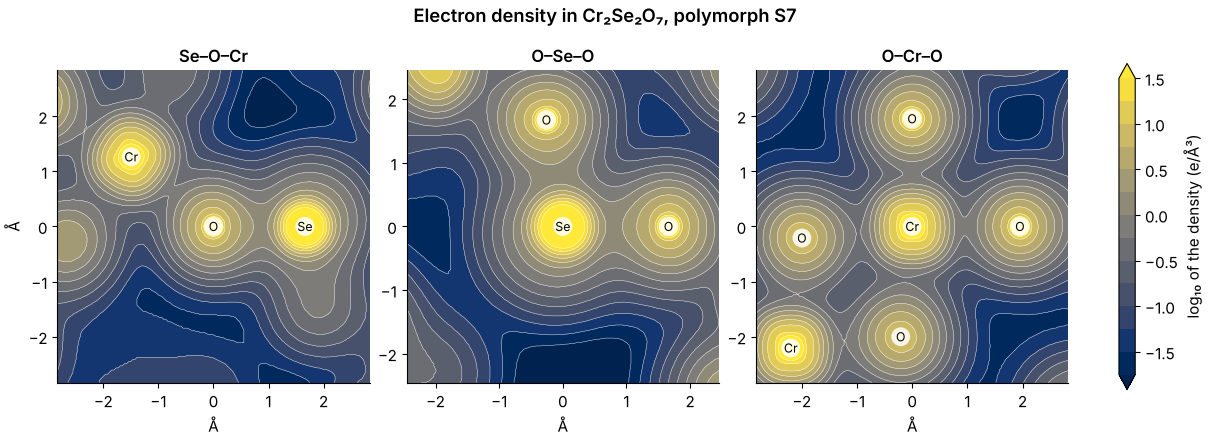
The density of all electrons in planes through Se–O–Cr, O–Se–O and O–Cr–O, with contours a quarter of a decade apart. Atoms within 0.35 Å of a plane are labelled.

The electron localisation function, ELF, is near 1 where electrons pair, 0.5 in a uniform gas, and near 0 between closed shells. It was found from the smooth valence orbitals, as the mean of the two spins', on a grid of 24×54×54 points, so it is only qualitative near a nucleus, and means nothing inside the cores. These are its values along the same lines.

| Share | Se–O | Cr–O |
| --- | --- | --- |
| 0.25 | 0.60 | 0.67 |
| 0.30 | 0.65 | 0.56 |
| 0.35 | 0.70 | 0.38 |
| 0.40 | 0.74 | 0.17 |
| 0.45 | 0.76 | 0.07 |
| 0.50 | 0.77 | 0.16 |
| 0.55 | 0.78 | 0.44 |
| 0.60 | 0.79 | 0.70 |
| 0.65 | 0.78 | 0.83 |
| 0.70 | 0.74 | 0.86 |
| 0.75 | 0.67 | 0.84 |

| Pair | Mean ELF where the density is least |
| --- | --- |
| Se–O | 0.74 |
| Cr–O | 0.14 |

Its maxima above 0.6 that lie over 0.45 Å from every nucleus mark bonding pairs, lone pairs, or the closed outer shell of an anion or a cation. One this close to a heavy atom can lie inside its core. In a void with almost no density the function is unreliable. Those over 0.5 Å beyond the nearest atom's covalent radius aren't listed. This is the highest beside each site.

| Nearest site | ELF | Fractional position | Distance (Å) | Next nearest | Its distance (Å) |
| --- | --- | --- | --- | --- | --- |
| Se1 | 0.98 | 0.083 0.019 0.315 | 0.83 | O7 | 2.18 |
| Se2 | 0.98 | 0.292 0.259 0.037 | 0.89 | O2 | 2.24 |
| O7 | 0.90 | 0.375 0.926 0.944 | 0.62 | Se2 | 2.09 |
| O2 | 0.89 | 0.167 0.111 0.648 | 0.60 | Se2 | 1.89 |
| O3 | 0.88 | 0.417 0.907 0.315 | 0.62 | Se1 | 1.89 |
| O8 | 0.88 | 0.250 0.537 0.870 | 0.59 | Se1 | 1.94 |
| O6 | 0.88 | 0.042 0.870 0.593 | 0.57 | Se2 | 1.92 |
| O1 | 0.86 | 0.125 0.352 0.648 | 0.62 | Cr2 | 1.48 |
| O5 | 0.86 | 0.083 0.667 0.333 | 0.61 | Cr3 | 1.65 |
| O4 | 0.86 | 0.250 0.389 0.370 | 0.61 | Cr1 | 1.44 |
| Cr1 | 0.78 | 0.208 0.648 0.648 | 0.47 | O8 | 1.67 |
| Cr3 | 0.78 | 0.583 0.611 0.389 | 0.50 | O5 | 1.64 |
| Cr2 | 0.78 | 0.542 0.333 0.611 | 0.45 | O1 | 1.75 |

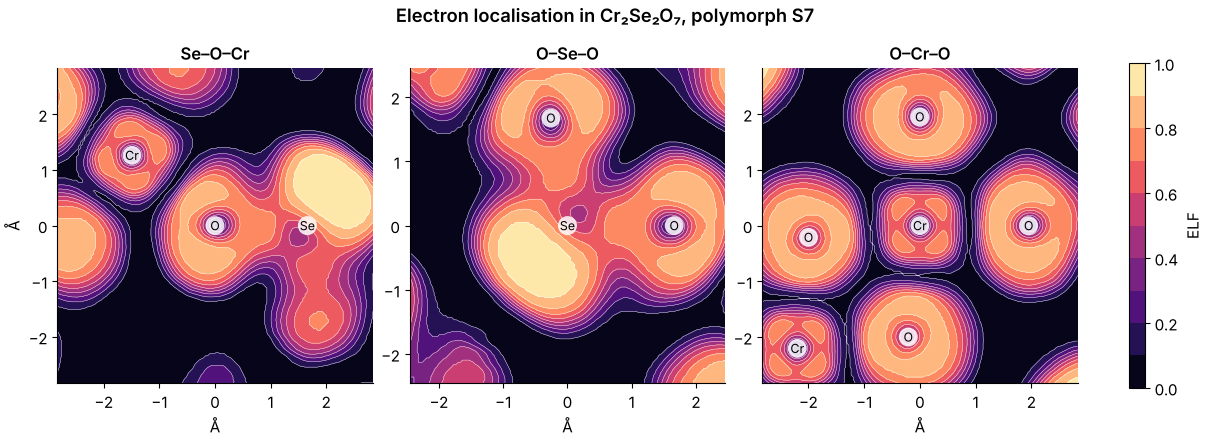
The electron localisation function of the valence electrons in planes through Se–O–Cr, O–Se–O and O–Cr–O. Atoms within 0.35 Å of a plane are labelled, and values inside their cores mean nothing. Any specks or ragged edges where the density is low are numerical noise.

VASP averages an electron's electrostatic energy in the smooth density over a small sphere round each nucleus. Between atoms of one element, a lower energy tends to bind the core electrons more tightly. It isn't a core level, which also feels exchange and correlation, and the true shape of the atom's own shells inside its sphere. So calculated core levels can split by more or less. These are VASP's values in eV, with the atoms in order of atomic number.

```
 average (electrostatic) potential at core
       1-119.7608       2-120.3684       3-120.3684       4-120.2291       5-119.8075
       6-119.8075       7-120.2291       8-119.7946       9-120.3294      10-120.8662
      11-120.8662      12-120.2576      13-120.3294      14-120.2576      15 -99.3889
      16 -99.4425      17 -99.3936      18 -99.3889      19 -61.3594      20 -61.3594
      21 -61.4656      22 -61.4656
```

| Site | Energy at the core (eV) | Below the element's mean (eV) | Madelung potential of the Bader charges (V) | Of the nominal charges (V) |
| --- | --- | --- | --- | --- |
| Cr1 | -99.389 | -0.01 | -21.78 | -36.32 |
| Cr2 | -99.442 | +0.04 | -22.60 | -37.76 |
| Cr3 | -99.394 | -0.01 | -22.40 | -37.47 |
| Se1 | -61.359 | -0.05 | -22.20 | -41.70 |
| Se2 | -61.466 | +0.05 | -21.82 | -41.24 |
| O1 | -119.761 | -0.47 | +15.75 | +22.73 |
| O2 | -120.368 | +0.13 | +13.22 | +24.24 |
| O3 | -120.229 | 0.00 | +13.33 | +24.38 |
| O4 | -119.808 | -0.43 | +16.26 | +23.73 |
| O5 | -119.795 | -0.44 | +15.99 | +23.14 |
| O6 | -120.329 | +0.10 | +14.10 | +26.05 |
| O7 | -120.866 | +0.63 | +13.45 | +27.60 |
| O8 | -120.258 | +0.02 | +14.10 | +25.83 |

The Madelung potentials are Ewald sums over point charges at the other nuclei. A higher one binds electrons more tightly, but it leaves out the atom's own charge and the shapes of its neighbours, so it need not follow small shifts. Their energy, E = ½ Σ qV, is -13.17 eV per atom with the Bader charges and -41.05 with the nominal ones.

## Thermal expansion and heat capacity of polymorph S7

The phonons here are calculated in the learned interatomic potential that was used for the structure search.

A harmonic crystal doesn't expand. A real one does because its frequencies change with strain, so that straining it can lower the phonons' free energy at the cost of some elastic energy. Two routes are taken. The first expands to first order about the static structure, which gives every direction. The second finds the least of the free energy over several volumes, which also gives the bulk modulus against temperature, but it keeps the static shape of the cell at each volume. Neither includes the change of frequency that the phonons' own amplitudes bring.

### Polymorph S7

The structure (C2, 22 atoms) was taken from DFT and relaxed again in the learned potential, since phonons need a structure at rest in the forces that are used. Its volume went from 12.868 to 12.777 Å³ per atom, a change of −0.7%, and the furthest that an atom moved within the cell was 0.021 Å. The conventional cell is then a = 13.693, b = 10.900 and c = 3.923 Å, with α = 90.0°, β = 106.2° and γ = 90.0°.

The force constants come from moving each of the 22 atoms of the primitive cell by ±0.02 Å along three axes, in a supercell of 2574 atoms. On a mesh of 16×6×6 wave vectors, which avoids Γ, the frequencies reach 28.39 THz and average 11.96 THz. The lowest is 0.50 THz, so none is imaginary.

The mesh's modes are spread as follows, per atom of the crystal. Each mode is divided among the elements by their shares of its kinetic energy.

| Frequency (THz) | All | O | Cr | Se |
| --- | --- | --- | --- | --- |
| 0.00 to 0.95 | 0.0076 | 0.0031 | 0.0011 | 0.0034 |
| 0.95 to 1.89 | 0.0997 | 0.0323 | 0.0058 | 0.0616 |
| 1.89 to 2.84 | 0.1234 | 0.0511 | 0.0136 | 0.0588 |
| 2.84 to 3.79 | 0.2088 | 0.0777 | 0.0155 | 0.1156 |
| 3.79 to 4.73 | 0.1659 | 0.0836 | 0.0157 | 0.0666 |
| 4.73 to 5.68 | 0.1335 | 0.0703 | 0.0302 | 0.0331 |
| 5.68 to 6.62 | 0.1059 | 0.0587 | 0.0340 | 0.0132 |
| 6.62 to 7.57 | 0.1575 | 0.0839 | 0.0573 | 0.0163 |
| 7.57 to 8.52 | 0.1417 | 0.0683 | 0.0649 | 0.0085 |
| 8.52 to 9.46 | 0.1152 | 0.0447 | 0.0621 | 0.0084 |
| 9.46 to 10.41 | 0.1302 | 0.0609 | 0.0497 | 0.0196 |
| 10.41 to 11.36 | 0.1045 | 0.0442 | 0.0389 | 0.0214 |
| 11.36 to 12.30 | 0.1293 | 0.0798 | 0.0336 | 0.0159 |
| 12.30 to 13.25 | 0.1446 | 0.1017 | 0.0355 | 0.0074 |
| 13.25 to 14.20 | 0.1484 | 0.1278 | 0.0179 | 0.0026 |
| 14.20 to 15.14 | 0.0816 | 0.0620 | 0.0154 | 0.0042 |
| 15.14 to 16.09 | 0.2320 | 0.1924 | 0.0199 | 0.0198 |
| 16.09 to 17.04 | 0.1447 | 0.1152 | 0.0146 | 0.0149 |
| 17.04 to 17.98 | 0.0814 | 0.0702 | 0.0055 | 0.0057 |
| 17.98 to 18.93 | 0.0507 | 0.0441 | 0.0043 | 0.0023 |
| 18.93 to 19.87 | 0.0857 | 0.0785 | 0.0051 | 0.0021 |
| 19.87 to 20.82 | 0.0440 | 0.0402 | 0.0029 | 0.0010 |
| 22.71 to 23.66 | 0.0415 | 0.0352 | 0.0000 | 0.0062 |
| 23.66 to 24.61 | 0.0958 | 0.0816 | 0.0004 | 0.0138 |
| 24.61 to 25.55 | 0.0363 | 0.0309 | 0.0003 | 0.0051 |
| 25.55 to 26.50 | 0.0082 | 0.0070 | 0.0001 | 0.0011 |
| 26.50 to 27.45 | 0.0885 | 0.0800 | 0.0005 | 0.0080 |
| 27.45 to 28.39 | 0.0933 | 0.0838 | 0.0007 | 0.0088 |

#### Heat capacity and entropy

With x = hν/kT, a mode adds k·x²eˣ/(eˣ − 1)² to the heat capacity, k[x/(eˣ − 1) − ln(1 − e⁻ˣ)] to the entropy, and hν/2 + kT ln(1 − e⁻ˣ) to the free energy. These are averaged over the mesh, and given per atom. The mean square frequency is 195.50 THz², which corresponds to a Debye temperature of (h/k)·√(5⟨ν²⟩/3) = 866 K.

| T (K) | Free energy (meV) | Energy (meV) | Entropy (k) | Cv (k) | Cv (J/(g K)) |
| --- | --- | --- | --- | --- | --- |
| 0 | 74.22 | 74.22 | 0.0000 | 0.0000 | 0.0000 |
| 30 | 74.18 | 74.35 | 0.0673 | 0.1545 | 0.0378 |
| 40 | 74.09 | 74.53 | 0.1256 | 0.2568 | 0.0628 |
| 50 | 73.96 | 74.79 | 0.1942 | 0.3627 | 0.0887 |
| 75 | 73.33 | 75.86 | 0.3908 | 0.6221 | 0.1522 |
| 100 | 72.26 | 77.46 | 0.6039 | 0.8692 | 0.2126 |
| 125 | 70.72 | 79.59 | 0.8232 | 1.1024 | 0.2696 |
| 150 | 68.71 | 82.20 | 1.0435 | 1.3177 | 0.3223 |
| 200 | 63.28 | 88.70 | 1.4748 | 1.6834 | 0.4118 |
| 250 | 56.04 | 96.59 | 1.8821 | 1.9648 | 0.4806 |
| 300 | 47.11 | 105.53 | 2.2600 | 2.1768 | 0.5324 |
| 350 | 36.61 | 115.27 | 2.6081 | 2.3362 | 0.5714 |
| 400 | 24.67 | 125.61 | 2.9283 | 2.4570 | 0.6010 |
| 450 | 11.41 | 136.40 | 3.2233 | 2.5497 | 0.6236 |
| 500 | −3.07 | 147.55 | 3.4958 | 2.6218 | 0.6413 |
| 600 | −35.35 | 170.61 | 3.9835 | 2.7239 | 0.6663 |
| 700 | −71.55 | 194.39 | 4.4088 | 2.7907 | 0.6826 |
| 800 | −111.19 | 218.65 | 4.7846 | 2.8364 | 0.6937 |
| 900 | −153.89 | 243.24 | 5.1206 | 2.8688 | 0.7017 |
| 1000 | −199.35 | 268.07 | 5.4242 | 2.8926 | 0.7075 |

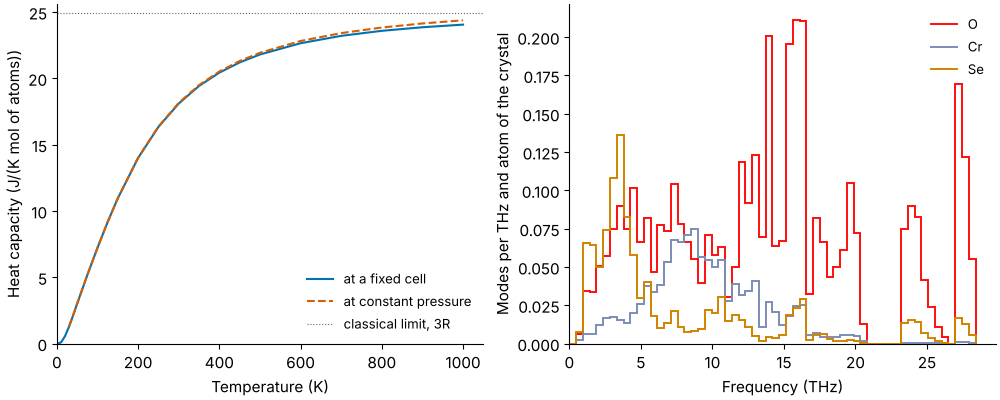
The lattice's heat capacity in S7 (left), and the density of the phonons from which it comes, divided among the elements by their shares of each mode's kinetic energy (right).

#### Stiffness

The cell was strained by ±0.6% in each of the six Voigt directions, with shears as engineering strains, and its atoms were relaxed each time. x, y and z are the Cartesian axes in which the conventional cell's unit vectors are a = (1.000, 0.000, 0.000), b = (0.000, 1.000, 0.000), c = (−0.279, 0.000, 0.960). Stresses are in GPa, and positive in tension.

| Strain | xx | yy | zz | yz | xz | xy | Energy (meV/atom) | Largest shift (Å) |
| --- | --- | --- | --- | --- | --- | --- | --- | --- |
| +xx | 1.032 | 0.482 | 0.321 | 0.000 | 0.152 | 0.000 | 0.248 | 0.019 |
| −xx | −1.050 | −0.495 | −0.331 | 0.000 | −0.158 | 0.000 | 0.251 | 0.019 |
| +yy | 0.480 | 1.127 | 0.267 | 0.000 | 0.106 | 0.000 | 0.271 | 0.009 |
| −yy | −0.496 | −1.157 | −0.277 | 0.000 | −0.113 | 0.000 | 0.276 | 0.009 |
| +zz | 0.319 | 0.266 | 1.063 | 0.000 | −0.160 | 0.000 | 0.257 | 0.008 |
| −zz | −0.334 | −0.278 | −1.131 | 0.000 | 0.174 | 0.000 | 0.268 | 0.008 |
| +yz | 0.000 | −0.001 | 0.000 | 0.178 | 0.000 | 0.143 | 0.043 | 0.008 |
| −yz | 0.000 | −0.001 | 0.000 | −0.178 | 0.000 | −0.143 | 0.043 | 0.008 |
| +xz | 0.156 | 0.109 | −0.169 | 0.000 | 0.207 | 0.000 | 0.050 | 0.011 |
| −xz | −0.154 | −0.110 | 0.166 | 0.000 | −0.200 | 0.000 | 0.049 | 0.012 |
| +xy | −0.001 | −0.002 | −0.002 | 0.143 | −0.001 | 0.550 | 0.132 | 0.006 |
| −xy | −0.001 | −0.002 | −0.002 | −0.143 | −0.001 | −0.550 | 0.132 | 0.006 |

Each column of the stiffness is the difference between two such stresses over 0.012. So C₁₁ = (1.032 − (−1.050))/0.012 = 173.6 GPa. Making the matrix symmetric and giving it the relaxed structure's symmetry changes no entry by more than 0.1 GPa.

| C (GPa) | xx | yy | zz | yz | xz | xy |
| --- | --- | --- | --- | --- | --- | --- |
| xx | 173.6 | 81.4 | 54.4 | 0.0 | 25.8 | 0.0 |
| yy | 81.4 | 190.3 | 45.3 | 0.0 | 18.3 | 0.0 |
| zz | 54.4 | 45.3 | 182.8 | 0.0 | −27.9 | 0.0 |
| yz | 0.0 | 0.0 | 0.0 | 29.7 | 0.0 | 23.8 |
| xz | 25.8 | 18.3 | −27.9 | 0.0 | 33.9 | 0.0 |
| xy | 0.0 | 0.0 | 0.0 | 23.8 | 0.0 | 91.6 |

Its least eigenvalue is 19.5 GPa, so it resists every strain. Its inverse is the compliance S, and one over the sum of S's upper left nine entries is the static bulk modulus under even pressure, 100.0 GPa.

#### Grüneisen parameters

The force constants were calculated again in each of the twelve strained cells. A mode with eigenvector e and angular frequency ω then has γᵢ = −⟨e|∂D/∂εᵢ|e⟩/(2ω²) = −∂ln ω/∂εᵢ, where D is the dynamical matrix, and its volume parameter is the mean of γ along x, y and z. The optical modes at Γ are these. Each tensor is given the relaxed structure's symmetry, since a supercell can have less. Modes within 0.005 THz share their mean. No separate long-range electric term is added to the phonons, so the splitting of longitudinal from transverse optical modes is missing at Γ and rough near it.

| Mode | THz | Mostly | γ xx | γ yy | γ zz | γ volume |
| --- | --- | --- | --- | --- | --- | --- |
| 4 | 1.76 | Se 62% | 3.71 | 1.51 | −0.90 | 1.44 |
| 5 | 1.83 | Se 43% | −0.58 | −1.08 | −1.16 | −0.94 |
| 6 | 2.54 | O 37% | −0.72 | 1.27 | −0.76 | −0.07 |
| 7 | 3.00 | Se 64% | 0.16 | −0.14 | 0.87 | 0.30 |
| 8 | 3.24 | O 56% | −0.47 | 1.12 | 0.49 | 0.38 |
| 9 | 3.30 | Se 62% | 0.38 | −0.52 | 0.09 | −0.02 |
| 10 | 3.70 | Se 70% | 0.43 | 0.58 | 0.40 | 0.47 |
| 11 | 3.81 | Se 58% | −0.19 | 0.43 | 1.07 | 0.44 |
| 12 | 4.17 | O 53% | −1.07 | −0.06 | −0.09 | −0.41 |
| 13 | 4.45 | O 74% | 1.62 | 0.51 | 0.60 | 0.91 |
| 14 | 4.71 | O 52% | 0.22 | 0.15 | 0.79 | 0.39 |
| 15 | 4.71 | O 55% | 0.22 | 0.15 | 0.79 | 0.39 |
| 16 | 4.85 | O 38% | −0.41 | 0.54 | 0.23 | 0.12 |
| 17 | 5.32 | O 48% | −0.30 | 0.85 | 1.14 | 0.56 |
| 18 | 5.63 | O 61% | 0.01 | 0.62 | 0.61 | 0.41 |
| 19 | 6.65 | O 85% | −1.14 | 0.61 | 0.41 | −0.04 |
| 20 | 7.07 | O 84% | −0.66 | 0.87 | −0.04 | 0.06 |
| 21 | 7.16 | O 58% | −0.38 | 1.07 | 0.11 | 0.27 |
| 22 | 7.28 | Cr 50% | 0.00 | 0.24 | 0.20 | 0.14 |
| 23 | 7.36 | Cr 71% | 0.06 | −0.08 | 0.89 | 0.29 |
| 24 | 7.45 | Cr 62% | 0.09 | 0.31 | 0.56 | 0.32 |
| 25 | 8.16 | O 81% | 0.93 | −0.04 | 0.34 | 0.41 |
| 26 | 8.45 | Cr 66% | 0.96 | 0.79 | 0.15 | 0.64 |
| 27 | 8.93 | Cr 80% | 0.36 | 0.54 | 0.35 | 0.41 |
| 28 | 8.97 | Cr 84% | 0.66 | 0.76 | 1.11 | 0.84 |
| 29 | 9.32 | O 54% | 0.74 | 0.77 | 0.32 | 0.61 |
| 30 | 9.76 | O 76% | 1.27 | 1.32 | 0.33 | 0.98 |
| 31 | 10.12 | O 47% | 0.31 | 1.34 | 0.44 | 0.70 |
| 32 | 10.46 | O 56% | 0.84 | 1.37 | 0.16 | 0.79 |
| 33 | 10.54 | O 39% | 0.35 | 0.46 | −0.07 | 0.25 |
| 34 | 11.36 | Cr 61% | 1.34 | 0.75 | 0.03 | 0.71 |
| 35 | 11.75 | O 75% | 1.82 | 1.28 | 0.60 | 1.23 |
| 36 | 12.14 | O 79% | 1.25 | 1.57 | 0.71 | 1.18 |
| 37 | 12.35 | O 82% | 1.37 | 1.73 | 0.53 | 1.21 |
| 38 | 12.50 | O 69% | 1.82 | 1.83 | 0.58 | 1.41 |
| 39 | 13.25 | O 79% | 1.72 | 1.75 | −0.86 | 0.87 |
| 40 | 13.92 | O 95% | 0.88 | 1.20 | −0.33 | 0.58 |
| 41 | 13.95 | O 92% | 1.11 | 1.07 | −0.25 | 0.64 |
| 42 | 14.11 | O 92% | 0.95 | 1.37 | −0.29 | 0.68 |
| 43 | 15.01 | O 76% | 1.70 | 0.97 | −0.10 | 0.86 |
| 44 | 15.11 | O 83% | 0.96 | 1.23 | 0.48 | 0.89 |
| 45 | 15.17 | O 79% | 1.00 | 1.74 | −0.43 | 0.77 |
| 46 | 15.61 | O 76% | 1.15 | 1.16 | 1.24 | 1.18 |
| 47 | 15.74 | O 76% | 1.02 | 0.74 | 0.08 | 0.61 |
| 48 | 15.98 | O 79% | 1.27 | 0.79 | −0.15 | 0.64 |
| 49 | 16.05 | O 84% | 0.77 | 0.80 | −0.02 | 0.52 |
| 50 | 16.19 | O 78% | 1.02 | 0.95 | 2.38 | 1.45 |
| 51 | 16.22 | O 86% | 0.42 | 0.42 | 0.11 | 0.32 |
| 52 | 16.33 | O 77% | 1.10 | 0.98 | 2.51 | 1.53 |
| 53 | 16.45 | O 86% | 0.62 | 0.89 | 0.03 | 0.52 |
| 54 | 16.92 | O 85% | 0.97 | 0.65 | 5.60 | 2.41 |
| 55 | 17.02 | O 85% | 1.05 | 0.37 | 5.48 | 2.30 |
| 56 | 17.75 | O 91% | 0.17 | 1.71 | 0.37 | 0.75 |
| 57 | 18.43 | O 95% | 0.59 | 0.19 | 4.56 | 1.78 |
| 58 | 18.74 | O 82% | −0.06 | 1.44 | 0.34 | 0.57 |
| 59 | 23.40 | O 85% | 0.95 | 0.42 | 0.21 | 0.53 |
| 60 | 24.25 | O 85% | 0.92 | 0.31 | 0.17 | 0.46 |
| 61 | 24.58 | O 84% | 0.77 | 0.36 | 0.22 | 0.45 |
| 62 | 24.66 | O 85% | 0.77 | 0.34 | 0.22 | 0.44 |
| 63 | 27.00 | O 91% | 0.72 | 0.80 | 0.27 | 0.59 |
| 64 | 27.37 | O 91% | 0.72 | 0.86 | 0.25 | 0.61 |
| 65 | 27.69 | O 90% | 0.83 | 1.09 | 0.11 | 0.68 |
| 66 | 28.30 | O 90% | 0.81 | 0.97 | 0.12 | 0.63 |

Over the whole mesh, with the branches numbered by frequency at each wave vector:

| Branch | Range (THz) | Mean γ | Its standard deviation | Heat capacity at 300 K (k) | Mostly |
| --- | --- | --- | --- | --- | --- |
| 1 | 0.50 to 1.41 | −2.07 | 3.41 | 0.997 | Se 59% |
| 2 | 0.53 to 1.81 | 0.67 | 0.63 | 0.995 | Se 64% |
| 3 | 0.73 to 2.47 | −0.29 | 0.82 | 0.991 | Se 48% |
| 4 | 1.71 to 2.88 | 0.34 | 0.53 | 0.988 | Se 49% |
| 5 | 1.86 to 2.98 | 0.28 | 0.36 | 0.985 | Se 50% |
| 6 | 2.44 to 3.19 | 0.23 | 0.42 | 0.982 | Se 53% |
| 7 | 2.71 to 3.43 | 0.42 | 0.23 | 0.979 | Se 54% |
| 8 | 3.05 to 3.57 | 0.33 | 0.33 | 0.976 | Se 54% |
| 9 | 3.32 to 3.79 | 0.39 | 0.26 | 0.973 | Se 56% |
| 10 | 3.56 to 3.99 | 0.51 | 0.24 | 0.970 | Se 57% |
| 11 | 3.77 to 4.23 | 0.53 | 0.24 | 0.966 | Se 50% |
| 12 | 4.10 to 4.51 | 0.52 | 0.35 | 0.962 | O 52% |
| 13 | 4.33 to 4.75 | 0.64 | 0.32 | 0.957 | O 59% |
| 14 | 4.45 to 5.19 | 0.35 | 0.18 | 0.952 | O 56% |
| 15 | 4.72 to 5.65 | 0.34 | 0.16 | 0.944 | O 51% |
| 16 | 4.97 to 6.08 | 0.38 | 0.19 | 0.938 | O 49% |
| 17 | 5.31 to 6.41 | 0.38 | 0.17 | 0.932 | O 51% |
| 18 | 5.58 to 6.62 | 0.42 | 0.28 | 0.922 | O 53% |
| 19 | 5.99 to 6.95 | 0.21 | 0.18 | 0.913 | O 64% |
| 20 | 6.67 to 7.25 | 0.35 | 0.16 | 0.903 | O 50% |
| 21 | 6.86 to 7.43 | 0.27 | 0.14 | 0.897 | O 55% |
| 22 | 7.12 to 7.95 | 0.39 | 0.19 | 0.890 | O 55% |
| 23 | 7.35 to 8.14 | 0.43 | 0.12 | 0.882 | O 48% |
| 24 | 7.45 to 8.64 | 0.56 | 0.23 | 0.874 | Cr 47% |
| 25 | 7.70 to 8.79 | 0.63 | 0.20 | 0.864 | Cr 48% |
| 26 | 7.96 to 8.98 | 0.67 | 0.22 | 0.856 | Cr 52% |
| 27 | 8.11 to 9.93 | 0.85 | 0.29 | 0.841 | Cr 49% |
| 28 | 8.56 to 10.05 | 0.88 | 0.25 | 0.830 | Cr 50% |
| 29 | 8.95 to 10.41 | 0.90 | 0.24 | 0.821 | Cr 48% |
| 30 | 9.32 to 10.75 | 0.85 | 0.21 | 0.811 | O 44% |
| 31 | 9.73 to 10.79 | 0.93 | 0.22 | 0.804 | O 46% |
| 32 | 10.25 to 11.08 | 0.78 | 0.14 | 0.788 | O 49% |
| 33 | 10.58 to 11.67 | 0.58 | 0.21 | 0.774 | O 44% |
| 34 | 11.29 to 11.90 | 0.49 | 0.16 | 0.759 | O 45% |
| 35 | 11.78 to 12.29 | 1.18 | 0.10 | 0.739 | O 71% |
| 36 | 12.15 to 12.41 | 1.24 | 0.09 | 0.732 | O 71% |
| 37 | 12.31 to 12.87 | 1.31 | 0.13 | 0.723 | O 67% |
| 38 | 12.52 to 13.21 | 1.20 | 0.20 | 0.709 | O 66% |
| 39 | 13.05 to 13.72 | 0.99 | 0.13 | 0.699 | O 77% |
| 40 | 13.15 to 13.97 | 0.71 | 0.14 | 0.684 | O 92% |
| 41 | 13.61 to 14.09 | 0.79 | 0.13 | 0.674 | O 87% |
| 42 | 13.79 to 14.14 | 0.82 | 0.09 | 0.669 | O 85% |
| 43 | 13.99 to 15.09 | 0.77 | 0.05 | 0.650 | O 77% |
| 44 | 14.37 to 15.31 | 0.75 | 0.07 | 0.639 | O 74% |
| 45 | 15.09 to 15.53 | 0.65 | 0.18 | 0.621 | O 84% |
| 46 | 15.21 to 15.74 | 0.68 | 0.22 | 0.615 | O 85% |
| 47 | 15.36 to 15.87 | 0.64 | 0.22 | 0.609 | O 84% |
| 48 | 15.58 to 16.00 | 0.70 | 0.08 | 0.602 | O 80% |
| 49 | 15.91 to 16.20 | 0.77 | 0.13 | 0.594 | O 83% |
| 50 | 15.99 to 16.27 | 0.76 | 0.17 | 0.590 | O 80% |
| 51 | 16.23 to 16.67 | 0.81 | 0.20 | 0.581 | O 80% |
| 52 | 16.35 to 16.80 | 0.93 | 0.20 | 0.577 | O 79% |
| 53 | 16.51 to 17.81 | 0.99 | 0.36 | 0.549 | O 86% |
| 54 | 16.96 to 18.29 | 1.28 | 0.55 | 0.533 | O 87% |
| 55 | 17.06 to 19.70 | 1.70 | 0.20 | 0.501 | O 90% |
| 56 | 17.58 to 19.94 | 1.39 | 0.28 | 0.484 | O 89% |
| 57 | 18.46 to 20.25 | 1.45 | 0.24 | 0.473 | O 95% |
| 58 | 18.70 to 20.63 | 1.15 | 0.38 | 0.456 | O 86% |
| 59 | 23.41 to 23.85 | 0.51 | 0.01 | 0.344 | O 85% |
| 60 | 23.83 to 24.24 | 0.48 | 0.01 | 0.331 | O 85% |
| 61 | 24.06 to 24.92 | 0.48 | 0.02 | 0.320 | O 85% |
| 62 | 24.39 to 26.33 | 0.46 | 0.03 | 0.302 | O 85% |
| 63 | 26.98 to 27.09 | 0.59 | 0.01 | 0.255 | O 90% |
| 64 | 27.29 to 27.64 | 0.62 | 0.01 | 0.246 | O 90% |
| 65 | 27.41 to 27.94 | 0.67 | 0.01 | 0.241 | O 90% |
| 66 | 27.76 to 28.39 | 0.67 | 0.02 | 0.232 | O 90% |

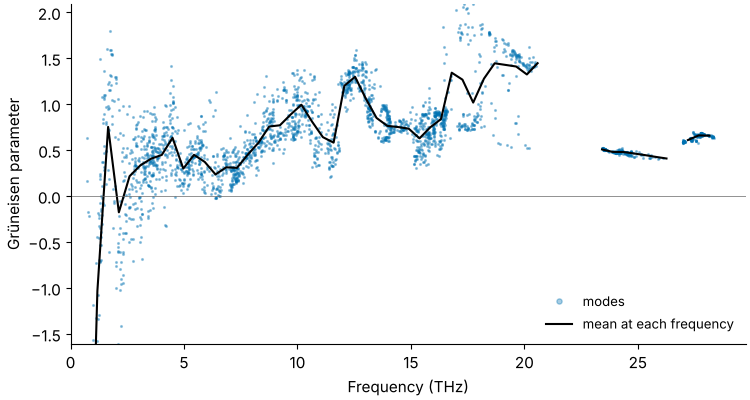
The volume Grüneisen parameters of 2,500 modes of S7 picked at random from the mesh, of which 26 lie outside the plot. A positive one softens as the crystal swells. Modes with a negative one hold 6.2% of the heat capacity at 300 K.

#### Expansion to first order

Warming at a fixed cell builds up a thermal pressure, positive in compression, whose slope with temperature is Σ c·γᵢ/V over the modes, where c is a mode's heat capacity. Letting the cell yield turns that into α = S·Σ c·γ/V. At 300 K, Cv = 2.1768 k per atom and V = 12.777 Å³ per atom, so Cv/V = 2.3522 MPa/K.

| Direction | γ, weighted by heat capacity | Thermal pressure's slope (MPa/K) | α (10⁻⁶/K) |
| --- | --- | --- | --- |
| xx | 0.593 | 1.395 | 6.21 |
| yy | 0.678 | 1.595 | 6.47 |
| zz | 0.472 | 1.111 | 1.05 |
| yz | 0.000 | 0.000 | 0.00 |
| xz | −0.043 | −0.101 | −10.33 |
| xy | 0.000 | 0.000 | 0.00 |

The first three add up to a volume coefficient of 13.7×10⁻⁶/K, and the shears are engineering strains. The tensor's principal values are −2.1, 6.5, 9.4×10⁻⁶/K. Zero-point motion alone swells the static cell by 0.70% in volume. The heat capacity at constant pressure adds T·V·α·C·α, which is 0.0059 k per atom at 300 K.

| T (K) | γ = αBV/Cv | α along a (10⁻⁶/K) | along b | along c | α volume | Volume over the static one (%) | Cp (J/(K mol of atoms)) |
| --- | --- | --- | --- | --- | --- | --- | --- |
| 30 | −0.182 | 2.38 | −0.34 | −0.54 | −0.30 | 0.704 | 1.284 |
| 40 | 0.012 | 2.72 | −0.13 | −0.36 | 0.03 | 0.704 | 2.135 |
| 50 | 0.116 | 2.88 | 0.16 | −0.11 | 0.46 | 0.704 | 3.016 |
| 75 | 0.253 | 3.03 | 0.99 | 0.54 | 1.70 | 0.707 | 5.174 |
| 100 | 0.339 | 3.23 | 1.83 | 1.13 | 3.19 | 0.713 | 7.229 |
| 125 | 0.405 | 3.58 | 2.66 | 1.64 | 4.82 | 0.723 | 9.170 |
| 150 | 0.455 | 4.01 | 3.44 | 2.11 | 6.48 | 0.737 | 10.963 |
| 200 | 0.522 | 4.88 | 4.76 | 2.96 | 9.49 | 0.777 | 14.014 |
| 250 | 0.561 | 5.63 | 5.75 | 3.67 | 11.90 | 0.831 | 16.368 |
| 300 | 0.584 | 6.21 | 6.47 | 4.23 | 13.73 | 0.895 | 18.148 |
| 350 | 0.599 | 6.67 | 6.99 | 4.65 | 15.11 | 0.967 | 19.492 |
| 400 | 0.608 | 7.02 | 7.38 | 4.97 | 16.15 | 1.046 | 20.517 |
| 450 | 0.615 | 7.30 | 7.68 | 5.21 | 16.94 | 1.129 | 21.307 |
| 500 | 0.620 | 7.51 | 7.91 | 5.40 | 17.56 | 1.215 | 21.927 |
| 600 | 0.626 | 7.82 | 8.23 | 5.66 | 18.43 | 1.395 | 22.817 |
| 700 | 0.630 | 8.02 | 8.43 | 5.83 | 18.99 | 1.582 | 23.412 |
| 800 | 0.632 | 8.16 | 8.58 | 5.95 | 19.38 | 1.774 | 23.830 |
| 900 | 0.634 | 8.26 | 8.68 | 6.03 | 19.65 | 1.970 | 24.138 |
| 1000 | 0.635 | 8.33 | 8.75 | 6.09 | 19.85 | 2.167 | 24.374 |

Under 30 K the mesh is too coarse for the few modes that count.

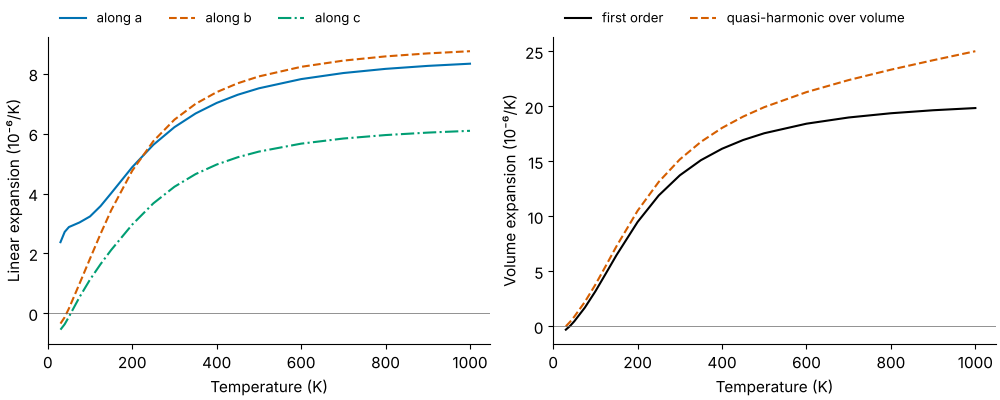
The coefficients of thermal expansion of S7, along the conventional cell's axes to first order (left) and of its volume (right). The quasi-harmonic curve ends where its least free energy leaves the volumes in the fit, or at 1,000 K.

#### The quasi-harmonic approximation over volume

At each of these volumes the cell's shape and the atoms were relaxed in the static potential, and the phonons were calculated again. Energies are in meV per atom, the static one being measured from the static minimum.

| Change (%) | Volume (Å³/atom) | Static energy | Static pressure (GPa) | Lowest mode (THz) | Mean (THz) | Phonons' free energy at 0 K | 300 K | 600 K | 900 K | In the fit |
| --- | --- | --- | --- | --- | --- | --- | --- | --- | --- | --- |
| −3.5 | 12.329 | 5.20 | 3.848 | 0.66i | 12.289 | 76.24 | 49.63 | −31.42 | −148.34 | no |
| −2.0 | 12.521 | 1.65 | 2.110 | 0.28i | 12.148 | 75.36 | 48.53 | −33.15 | −150.79 | no |
| −1.0 | 12.649 | 0.41 | 1.027 | 0.32 | 12.056 | 74.79 | 47.81 | −34.25 | −152.35 | yes |
| 0.0 | 12.777 | 0.00 | 0.000 | 0.50 | 11.965 | 74.22 | 47.11 | −35.35 | −153.89 | yes |
| 1.0 | 12.904 | 0.39 | −0.974 | 0.50 | 11.875 | 73.66 | 46.39 | −36.47 | −155.48 | yes |
| 2.0 | 13.032 | 1.54 | −1.894 | 0.49 | 11.785 | 73.11 | 45.66 | −37.63 | −157.13 | yes |
| 3.5 | 13.224 | 4.58 | −3.180 | 0.48 | 11.653 | 72.29 | 44.55 | −39.40 | −159.64 | yes |
| 5.0 | 13.415 | 9.11 | −4.362 | 0.47 | 11.525 | 71.50 | 43.45 | −41.19 | −162.20 | yes |
| 7.0 | 13.671 | 17.22 | −5.785 | 0.45 | 11.357 | 70.45 | 41.93 | −43.69 | −165.78 | yes |
| 9.5 | 13.990 | 30.34 | −7.333 | 0.43 | 11.153 | 69.19 | 40.04 | −46.85 | −170.33 | yes |

Modes that are imaginary or under 0.1 THz are left out of the sums, and take their entropy with them. So the fit uses the longest run of volumes round the static one in which a real lowest mode keeps a third of its frequency, the share that is left out changes by under 0.05%, the cell relaxed, and the results lie on smooth curves.

The static energy is fitted by a third-order Birch–Murnaghan curve, which gives the calculated pressures within 0.01 GPa, and the phonons' free energy by a parabola, which misses it at 300 K by at most 0.011 meV per atom. Their sum F is least at the equilibrium volume. There B = V·∂²F/∂V², α = (∂s/∂V)/B with s the entropy, and Cp = Cv + T·V·B·α².

| T (K) | Volume (Å³/atom) | B (GPa) | α volume (10⁻⁶/K) | The same to first order | Cp (J/(K mol of atoms)) |
| --- | --- | --- | --- | --- | --- |
| 0 | 12.8678 | 97.9 | 0.0 | 0.0 | 0.000 |
| 50 | 12.8678 | 97.8 | 0.9 | 0.5 | 3.029 |
| 75 | 12.8681 | 97.7 | 2.2 | 1.7 | 5.196 |
| 100 | 12.8691 | 97.6 | 3.8 | 3.2 | 7.264 |
| 125 | 12.8705 | 97.4 | 5.5 | 4.8 | 9.217 |
| 150 | 12.8728 | 97.1 | 7.3 | 6.5 | 11.019 |
| 200 | 12.8785 | 96.6 | 10.5 | 9.5 | 14.081 |
| 250 | 12.8862 | 96.0 | 13.1 | 11.9 | 16.438 |
| 300 | 12.8953 | 95.4 | 15.2 | 13.7 | 18.218 |
| 350 | 12.9057 | 94.7 | 16.8 | 15.1 | 19.561 |
| 400 | 12.9168 | 94.0 | 18.0 | 16.1 | 20.585 |
| 450 | 12.9288 | 93.3 | 19.1 | 16.9 | 21.375 |
| 500 | 12.9416 | 92.6 | 19.9 | 17.6 | 21.995 |
| 600 | 12.9681 | 91.1 | 21.3 | 18.4 | 22.889 |
| 700 | 12.9966 | 89.6 | 22.4 | 19.0 | 23.491 |
| 800 | 13.0264 | 88.0 | 23.3 | 19.4 | 23.921 |
| 900 | 13.0573 | 86.5 | 24.2 | 19.6 | 24.245 |
| 1000 | 13.0895 | 84.9 | 25.0 | 19.8 | 24.500 |

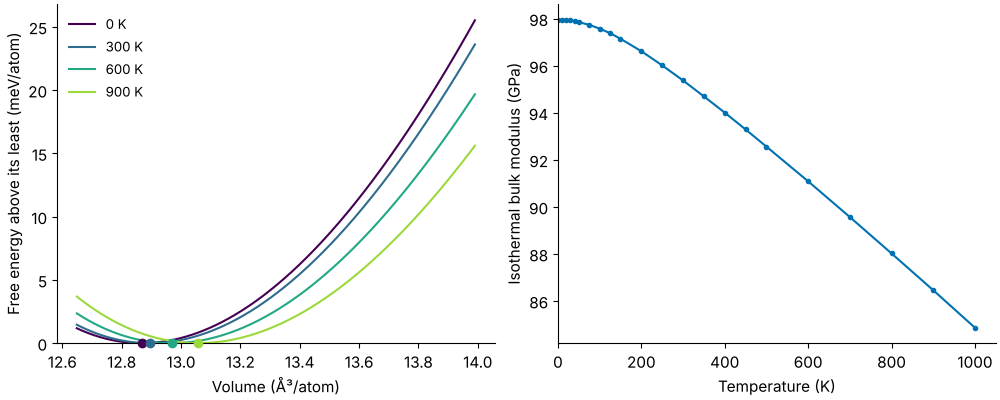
The fitted quasi-harmonic free energy of S7 against volume, each curve measured from its own lowest value, with a dot on each minimum that lies inside the range (left). The bulk modulus is the curvature at the minimum (right).

#### Error bars

The first-order calculation was repeated with a supercell of 1166 atoms, a mesh of 12×6×6 and strains of ±1.0%. Its lowest mode is 0.52 THz. At 300 K the two runs give the following.

| Run | α along a (10⁻⁶/K) | along b | along c | α volume | γ = αBV/Cv | Static B (GPa) | Cp (J/(K mol of atoms)) | Entropy (J/(K mol of atoms)) |
| --- | --- | --- | --- | --- | --- | --- | --- | --- |
| Main | 6.21 | 6.47 | 4.23 | 13.73 | 0.58 | 100.02 | 18.15 | 18.79 |
| Repeated | 6.18 | 6.49 | 4.20 | 13.82 | 0.59 | 100.06 | 18.15 | 18.79 |

The fit over volume was repeated without an outer volume.

| Fit | B (GPa) | α volume (10⁻⁶/K) |
| --- | --- | --- |
| All volumes | 95.37 | 15.18 |
| Without the smallest | 95.58 | 15.25 |
| Without the largest | 95.05 | 15.14 |

| Value | Source | Arithmetic | Change |
| --- | --- | --- | --- |
| Volume expansion, first order (10⁻⁶/K) | supercell, mesh and strain | 13.82 − 13.73 | 0.09 |
| Volume expansion, first order (10⁻⁶/K) | the two theories | 15.18 − 13.73 | 1.45 |
| Volume expansion, quasi-harmonic over volume (10⁻⁶/K) | the two theories | 13.73 − 15.18 | −1.45 |
| Volume expansion, quasi-harmonic over volume (10⁻⁶/K) | the fit's range | 15.25 − 15.18 | 0.07 |
| Grüneisen parameter, αBV/Cv | supercell, mesh and strain | 0.59 − 0.58 | 0.01 |
| Grüneisen parameter, αBV/Cv | the two theories | 1.45 × 0.0425, which is BV/Cv in 10⁶ K | 0.06 |
| Cp (J/(K mol of atoms)) | supercell, mesh and strain | 18.15 − 18.15 | 0.00 |
| Cp (J/(K mol of atoms)) | the expansion's bar | 2 × 1.45/18.02 × 0.05, which is Cp − Cv; 18.02 is the sum of the principal expansions without their signs | 0.01 |
| Vibrational entropy (J/(K mol of atoms)) | supercell, mesh and strain | 18.79 − 18.79 | 0.00 |
| Static bulk modulus (GPa) | supercell, mesh and strain | 100.06 − 100.02 | 0.04 |
| Bulk modulus, quasi-harmonic over volume (GPa) | the fit's range | 95.05 − 95.37 | −0.32 |

A value's bar is the root of the sum of the squares of its changes, and at least one in the last place that is printed.

### The polymorph's values

| At 300 K | Value | Error bar | The bar covers |
| --- | --- | --- | --- |
| Volume expansion, first order (10⁻⁶/K) | 13.7 | ±1.5 | supercell, mesh and strain; the two theories |
| Volume expansion, quasi-harmonic over volume (10⁻⁶/K) | 15.2 | ±1.5 | the two theories; the fit's range |
| Grüneisen parameter, αBV/Cv | 0.58 | ±0.06 | supercell, mesh and strain; the two theories |
| Cp (J/(K mol of atoms)) | 18.15 | ±0.01 | supercell, mesh and strain; the expansion's bar |
| Vibrational entropy (J/(K mol of atoms)) | 18.79 | ±0.01 | supercell, mesh and strain |
| Static bulk modulus (GPa) | 100.0 | ±0.1 | supercell, mesh and strain |
| Bulk modulus, quasi-harmonic over volume (GPa) | 95.4 | ±0.3 | the fit's range |
| Cp (J/(g K)) | 0.534 | ±0.001 | supercell, mesh and strain; the expansion's bar |
| Debye temperature of the hot limit, from the mean square frequency (K) | 866 | not calculated | nothing |

The linear expansion of S7 at 300 K, to first order and in 10⁻⁶/K, is:

| Run | Along a | Along b | Along c | Least principal value | Middle | Greatest |
| --- | --- | --- | --- | --- | --- | --- |
| Main | 6.2 | 6.5 | 4.2 | −2.1 | 6.5 | 9.4 |
| Repeated with other settings | 6.2 | 6.5 | 4.2 | −1.9 | 6.5 | 9.2 |

As a test, six supercells were drawn from the harmonic phonons' own distribution of displacements, with zero-point motion. This is the rms force that the harmonic constants miss in them, as a share of the whole, at the first of 100, 300 and 600 K where it passes 40%. The test's supercell is smaller than the phonons', and has harmonic constants of its own. A large share need not shift an element's mean frequency much.

| T (K) | All atoms of S7 | O | Cr | Se |
| --- | --- | --- | --- | --- |
| 600 | 38% | 37% | 27% | 43% |

No bar covers anharmonicity beyond the quasi-harmonic level or the functional's error. The potential has no spins, so magnetic order, its heat capacity and its coupling to the lattice are left out. For Se in S7 43% of the rms force isn't harmonic at 600 K, so that element's motion is rough from there. No separate long-range electric term is added to the phonons, so the splitting of longitudinal from transverse optical modes is missing at Γ and rough near it. Values above room temperature assume that the phase survives.

## Powder patterns and thermal motion of polymorph S7

DFT here is VASP in r²SCAN+rVV10.

The phonons here are calculated in the learned interatomic potential that was used for the structure search.

A powder pattern is how a laboratory would recognise the phase. The lines' places follow from the cell by Bragg's law, λ = 2d sin θ, and their strengths from the structure factor F = Σ f·exp(−2π² g·U·g)·exp(2πi g·r), summed over the atoms. Here g is the reciprocal vector of length 1/d, r an atom's place, U its tensor of mean square displacements, and f its scattering strength. For X-rays f starts at the atomic number and falls with sin θ/λ, and for neutrons it's a fixed length, which doesn't grow with the atomic number. Both come from standard tables for neutral, natural atoms. The wavelength is set to λ = 1.5406 Å (copper Kα₁) throughout.

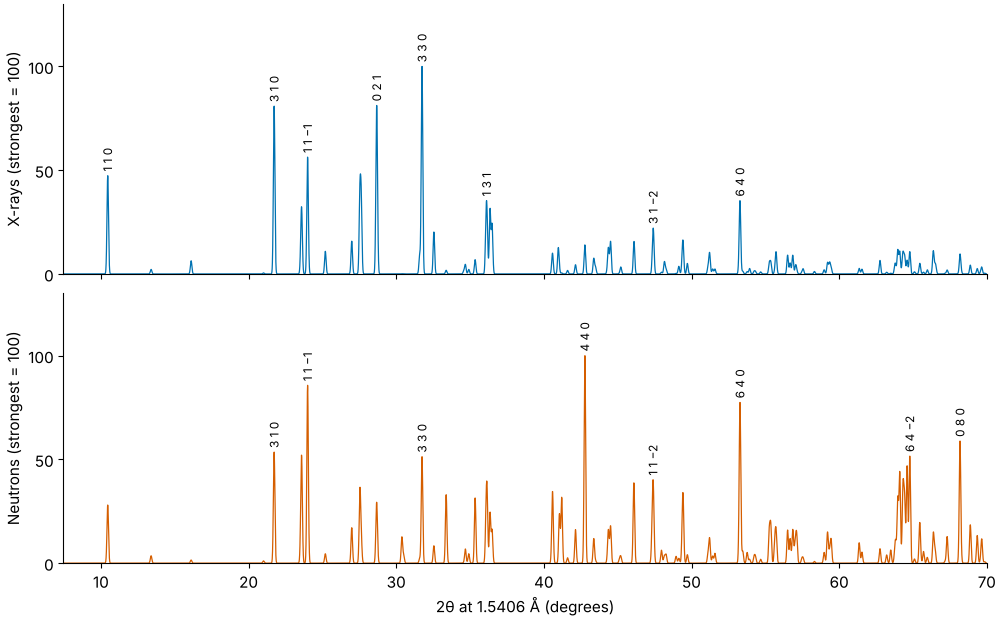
The calculated powder pattern of S7, for X-rays (top) and neutrons (bottom). Lines are given a full width of 0.12°, and some strong peaks are labelled, in the conventional cell of S7, by the reflection that adds the most at their top.

### Polymorph S7

DFT's static cell, in C2, has a = 13.714, b = 10.953 and c = 3.925 Å, with α = 90.0°, β = 106.2° and γ = 90.0°. The thermal strain comes from the learned potential's phonons in twelve strained cells. To first order it is the elastic compliance times Σ E·γ/V, where E is a mode's energy with its zero-point part, γ its Grüneisen tensor and V the volume. At 300 K that gives 0.36%, 0.37% and 0.27% along a, b and c. The cell then has a = 13.763, b = 10.994 and c = 3.935 Å, with α = 90.0°, β = 106.4° and γ = 90.0°, which is 0.9% larger in volume. The fractional coordinates are left as DFT's.

#### Thermal motion

An atom of mass m has U = Σ E·e·e*/(m·ω²), averaged over the mesh's wave vectors and summed over the branches, where E is a mode's energy with its zero-point part and e the atom's part of its eigenvector. These come from the learned potential's harmonic phonons, on a mesh of 16×6×6. A finite mesh misses a little of the longest waves' motion. At 300 K the distinct sites have the following, in Å², with B = 8π²U for the mean.

| Element and Wyckoff letter | x | y | z | Least U | Middle | Greatest | Mean U | B |
| --- | --- | --- | --- | --- | --- | --- | --- | --- |
| O a | 0.5000 | 0.1131 | 0.0000 | 0.0044 | 0.0052 | 0.0053 | 0.0050 | 0.39 |
| O c | 0.3946 | 0.2621 | 0.3244 | 0.0044 | 0.0153 | 0.0194 | 0.0130 | 1.03 |
| O c | 0.6036 | 0.7290 | 0.5479 | 0.0043 | 0.0121 | 0.0205 | 0.0123 | 0.97 |
| O c | 0.4028 | 0.9974 | 0.4049 | 0.0044 | 0.0051 | 0.0052 | 0.0049 | 0.39 |
| O a | 0.5000 | 0.8802 | 0.0000 | 0.0043 | 0.0052 | 0.0052 | 0.0049 | 0.39 |
| O c | 0.2771 | 0.8689 | 0.8265 | 0.0052 | 0.0084 | 0.0218 | 0.0118 | 0.93 |
| O c | 0.1060 | 0.9957 | 0.7330 | 0.0081 | 0.0086 | 0.0746 | 0.0304 | 2.40 |
| O c | 0.2736 | 0.1198 | 0.7257 | 0.0050 | 0.0098 | 0.0166 | 0.0105 | 0.83 |
| Cr c | 0.3817 | 0.9970 | 0.8850 | 0.0033 | 0.0042 | 0.0047 | 0.0041 | 0.32 |
| Cr b | 0.5000 | 0.1390 | 0.5000 | 0.0034 | 0.0042 | 0.0044 | 0.0040 | 0.32 |
| Cr b | 0.5000 | 0.8549 | 0.5000 | 0.0034 | 0.0040 | 0.0042 | 0.0039 | 0.30 |
| Se c | 0.1706 | 0.1409 | 0.8769 | 0.0056 | 0.0074 | 0.0133 | 0.0087 | 0.69 |
| Se c | 0.8382 | 0.8759 | 0.4756 | 0.0059 | 0.0073 | 0.0206 | 0.0112 | 0.89 |

| T (K) | Mean U of O | Mean U of Cr | Mean U of Se |
| --- | --- | --- | --- |
| 0 | 0.0037 | 0.0013 | 0.0017 |
| 100 | 0.0056 | 0.0018 | 0.0037 |
| 200 | 0.0089 | 0.0029 | 0.0068 |
| 300 | 0.0126 | 0.0040 | 0.0100 |
| 400 | 0.0163 | 0.0052 | 0.0132 |
| 600 | 0.0240 | 0.0076 | 0.0197 |
| 900 | 0.0356 | 0.0113 | 0.0295 |

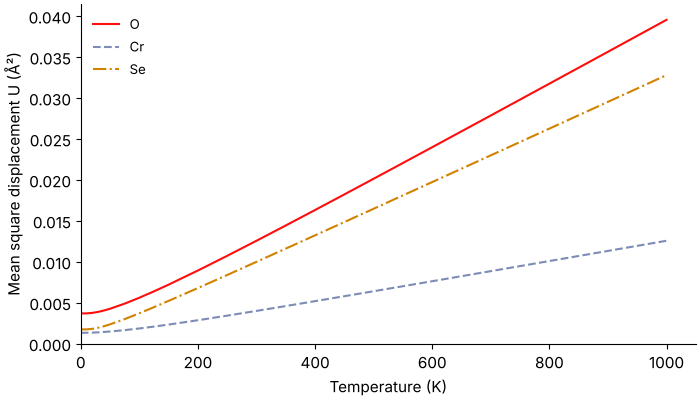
The harmonic mean square displacement along one direction in S7, averaged over directions and over each element's atoms. What remains at 0 K is zero-point motion.

#### The strongest X-ray line, worked through

For 3 3 0, d = 2.8163 Å, so 2θ = 31.75° and sin θ/λ = 0.1775 per Å. Each element's sum is over its atoms in the calculated cell of 22, and holds their phases and thermal factors.

| Element | f (electrons) | Sum, real part | Imaginary part |
| --- | --- | --- | --- |
| O | 6.01 | −0.054 | −0.070 |
| Cr | 19.05 | 2.979 | −0.170 |
| Se | 27.92 | 3.073 | 0.478 |

Adding f times each sum gives |F| = 142.6 electrons. The line's strength is |F|² times the number of equivalent reflections, 4, times the Lorentz and polarisation factor (1 + cos²2θ)/(sin²θ·cos θ) = 23.9. Neutrons have the same form without the factor 1 + cos²2θ.

#### Lines

From 2θ = 3.1° to 70°, 125 distinct reflections reach 1% of the strongest for X-rays or for neutrons. Reflections that overlap are listed apart.

| h k l | d (Å) | 2θ (°) | Equivalents | X-ray F (electrons) | X-ray strength (strongest = 100) | Neutron F (fm) | Neutron strength (strongest = 100) |
| --- | --- | --- | --- | --- | --- | --- | --- |
| 1 1 0 | 8.4488 | 10.46 | 4 | 31.2 | 47.4 | 8.8 | 28.0 |
| 2 0 0 | 6.6020 | 13.40 | 2 | 12.1 | 2.2 | 5.7 | 3.5 |
| 0 2 0 | 5.4970 | 16.11 | 2 | 25.0 | 6.4 | 4.4 | 1.5 |
| 2 2 0 | 4.2244 | 21.01 | 4 | 6.5 | 0.5 | 3.4 | 1.1 |
| 3 1 0 | 4.0860 | 21.73 | 4 | 85.9 | 80.9 | 25.0 | 53.5 |
| 0 0 1 | 3.7754 | 23.55 | 2 | 40.0 | 7.4 | 17.7 | 11.6 |
| 2 0 −1 | 3.7673 | 23.60 | 2 | 77.2 | 27.5 | 34.9 | 44.5 |
| 1 1 −1 | 3.7051 | 24.00 | 4 | 79.4 | 56.3 | 34.8 | 85.6 |
| 1 3 0 | 3.5312 | 25.20 | 4 | 36.8 | 10.9 | 8.4 | 4.5 |
| 4 0 0 | 3.3010 | 26.99 | 2 | 67.3 | 15.8 | 24.6 | 17.0 |
| 1 1 1 | 3.2361 | 27.54 | 4 | 73.9 | 36.4 | 24.9 | 33.6 |
| 3 1 −1 | 3.2260 | 27.63 | 4 | 71.4 | 33.8 | 14.6 | 11.6 |
| 0 2 1 | 3.1121 | 28.66 | 4 | 91.0 | 50.7 | 20.1 | 20.4 |
| 2 2 −1 | 3.1076 | 28.70 | 4 | 78.6 | 37.7 | 15.0 | 11.3 |
| 2 0 1 | 2.9394 | 30.38 | 2 | 6.3 | 0.1 | 23.5 | 12.5 |
| 4 0 −1 | 2.9280 | 30.51 | 2 | 4.4 | 0.1 | 12.7 | 3.6 |
| 4 2 0 | 2.8299 | 31.59 | 4 | 42.1 | 8.8 | 7.1 | 2.1 |
| 3 3 0 | 2.8163 | 31.75 | 4 | 142.6 | 100.0 | 35.1 | 51.3 |
| 0 4 0 | 2.7485 | 32.55 | 2 | 93.1 | 20.2 | 20.5 | 8.4 |
| 1 3 −1 | 2.6819 | 33.38 | 4 | 19.9 | 1.8 | 29.5 | 32.9 |
| 2 2 1 | 2.5921 | 34.58 | 4 | 18.1 | 1.3 | 2.5 | 0.2 |
| 4 2 −1 | 2.5842 | 34.68 | 4 | 33.2 | 4.5 | 13.9 | 6.8 |
| 5 1 0 | 2.5678 | 34.91 | 4 | 23.3 | 2.2 | 11.4 | 4.5 |
| 2 4 0 | 2.5374 | 35.35 | 4 | 42.1 | 6.9 | 30.3 | 31.4 |
| 1 3 1 | 2.4870 | 36.09 | 4 | 79.1 | 23.3 | 24.7 | 20.0 |
| 3 3 −1 | 2.4824 | 36.16 | 4 | 75.8 | 21.3 | 29.9 | 29.2 |
| 3 1 1 | 2.4692 | 36.35 | 4 | 92.0 | 31.0 | 27.3 | 24.2 |
| 5 1 −1 | 2.4602 | 36.49 | 4 | 80.6 | 23.6 | 22.1 | 15.7 |
| 0 4 1 | 2.2220 | 40.57 | 4 | 39.9 | 4.6 | 22.1 | 12.9 |
| 2 4 −1 | 2.2204 | 40.60 | 4 | 45.4 | 5.9 | 29.6 | 23.1 |
| 6 0 0 | 2.2007 | 40.98 | 2 | 93.6 | 12.3 | 1.6 | 0.0 |
| 4 0 1 | 2.1968 | 41.05 | 2 | 29.7 | 1.2 | 42.6 | 23.5 |
| 6 0 −1 | 2.1889 | 41.21 | 2 | 18.3 | 0.5 | 49.4 | 31.5 |
| 1 5 0 | 2.1689 | 41.61 | 4 | 25.0 | 1.7 | 10.1 | 2.6 |
| 5 3 0 | 2.1425 | 42.14 | 4 | 41.0 | 4.4 | 25.5 | 16.1 |
| 4 4 0 | 2.1122 | 42.78 | 4 | 74.0 | 14.0 | 64.3 | 100.0 |
| 3 3 1 | 2.0842 | 43.38 | 4 | 54.6 | 7.4 | 22.4 | 11.8 |
| 5 3 −1 | 2.0788 | 43.50 | 4 | 36.1 | 3.2 | 6.6 | 1.0 |
| 6 2 0 | 2.0430 | 44.30 | 4 | 25.2 | 1.5 | 7.4 | 1.3 |
| 4 2 1 | 2.0399 | 44.37 | 4 | 71.5 | 12.0 | 26.1 | 15.5 |
| 6 2 −1 | 2.0336 | 44.52 | 4 | 81.6 | 15.5 | 28.1 | 17.7 |
| 2 4 1 | 2.0076 | 45.13 | 4 | 11.2 | 0.3 | 9.6 | 2.0 |
| 4 4 −1 | 2.0039 | 45.21 | 4 | 38.2 | 3.3 | 11.7 | 3.0 |
| 2 0 −2 | 1.9676 | 46.09 | 2 | 61.5 | 4.1 | 53.9 | 30.8 |
| 3 5 0 | 1.9670 | 46.11 | 4 | 73.7 | 11.7 | 19.7 | 8.2 |
| 1 5 −1 | 1.9195 | 47.32 | 4 | 6.3 | 0.1 | 18.5 | 6.9 |
| 1 1 −2 | 1.9174 | 47.37 | 4 | 74.4 | 11.2 | 33.1 | 22.2 |
| 3 1 −2 | 1.9153 | 47.43 | 4 | 84.1 | 14.3 | 33.0 | 22.0 |
| 5 1 1 | 1.8952 | 47.97 | 4 | 20.7 | 0.8 | 17.7 | 6.2 |
| 0 0 2 | 1.8877 | 48.17 | 2 | 76.4 | 5.7 | 17.2 | 2.9 |
| 4 0 −2 | 1.8837 | 48.28 | 2 | 46.7 | 2.1 | 20.4 | 4.1 |
| 7 1 0 | 1.8591 | 48.96 | 4 | 11.5 | 0.2 | 13.1 | 3.3 |
| 2 2 −2 | 1.8525 | 49.14 | 4 | 44.4 | 3.7 | 11.1 | 2.3 |
| 1 5 1 | 1.8441 | 49.38 | 4 | 60.5 | 6.8 | 25.7 | 12.5 |
| 3 5 −1 | 1.8422 | 49.43 | 4 | 80.1 | 11.8 | 37.0 | 25.8 |
| 0 6 0 | 1.8323 | 49.72 | 2 | 74.7 | 5.1 | 20.9 | 4.1 |
| 0 2 2 | 1.7854 | 51.12 | 4 | 43.0 | 3.2 | 15.6 | 4.3 |
| 4 2 −2 | 1.7819 | 51.22 | 4 | 76.8 | 10.0 | 25.7 | 11.7 |
| 1 1 2 | 1.7753 | 51.43 | 4 | 37.7 | 2.4 | 13.9 | 3.4 |
| 5 1 −2 | 1.7703 | 51.59 | 4 | 37.7 | 2.4 | 16.4 | 4.7 |
| 1 3 −2 | 1.7196 | 53.23 | 4 | 44.3 | 3.1 | 15.9 | 4.2 |
| 3 3 −2 | 1.7181 | 53.28 | 4 | 43.2 | 2.9 | 13.8 | 3.2 |
| 6 4 0 | 1.7179 | 53.28 | 4 | 139.4 | 30.2 | 65.0 | 70.2 |
| 4 4 1 | 1.7160 | 53.34 | 4 | 28.7 | 1.3 | 15.1 | 3.8 |
| 6 4 −1 | 1.7122 | 53.47 | 4 | 29.0 | 1.3 | 18.4 | 5.6 |
| 6 0 1 | 1.7036 | 53.77 | 2 | 30.3 | 0.7 | 14.0 | 1.6 |
| 5 3 1 | 1.7035 | 53.77 | 4 | 16.5 | 0.4 | 14.6 | 3.5 |
| 7 3 −1 | 1.6990 | 53.92 | 4 | 24.6 | 0.9 | 8.8 | 1.3 |
| 8 0 −1 | 1.6984 | 53.94 | 2 | 48.3 | 1.8 | 8.9 | 0.7 |
| 5 5 0 | 1.6898 | 54.24 | 4 | 28.2 | 1.2 | 13.8 | 3.1 |
| 6 0 −2 | 1.6873 | 54.33 | 2 | 38.2 | 1.1 | 19.2 | 3.0 |
| 7 3 0 | 1.6771 | 54.68 | 4 | 25.9 | 1.0 | 10.8 | 1.9 |
| 3 5 1 | 1.6607 | 55.27 | 4 | 59.5 | 5.1 | 31.3 | 15.4 |
| 5 5 −1 | 1.6580 | 55.37 | 4 | 61.7 | 5.4 | 33.3 | 17.4 |
| 8 0 0 | 1.6505 | 55.64 | 2 | 41.0 | 1.2 | 36.4 | 10.3 |
| 0 6 1 | 1.6484 | 55.72 | 4 | 69.5 | 6.8 | 21.5 | 7.1 |
| 2 6 −1 | 1.6478 | 55.74 | 4 | 52.9 | 3.9 | 22.2 | 7.6 |
| 6 2 1 | 1.6272 | 56.51 | 4 | 81.6 | 9.0 | 32.4 | 15.9 |
| 8 2 −1 | 1.6227 | 56.68 | 4 | 62.4 | 5.2 | 27.9 | 11.8 |
| 2 2 2 | 1.6181 | 56.86 | 4 | 82.0 | 9.0 | 32.6 | 16.0 |
| 1 3 2 | 1.6149 | 56.98 | 4 | 6.1 | 0.0 | 18.5 | 5.1 |
| 6 2 −2 | 1.6130 | 57.05 | 4 | 54.4 | 3.9 | 23.1 | 7.9 |
| 5 3 −2 | 1.6111 | 57.13 | 4 | 32.9 | 1.4 | 28.2 | 11.8 |
| 4 6 0 | 1.6021 | 57.48 | 4 | 24.1 | 0.8 | 12.0 | 2.1 |
| 2 4 −2 | 1.5999 | 57.56 | 4 | 42.3 | 2.3 | 12.2 | 2.2 |
| 8 2 0 | 1.5808 | 58.33 | 4 | 30.8 | 1.2 | 7.5 | 0.8 |
| 3 1 2 | 1.5647 | 58.98 | 4 | 40.1 | 2.0 | 19.1 | 5.2 |
| 1 7 0 | 1.5596 | 59.20 | 4 | 34.0 | 1.4 | 20.9 | 6.1 |
| 7 1 −2 | 1.5590 | 59.22 | 4 | 58.4 | 4.2 | 25.5 | 9.2 |
| 0 4 2 | 1.5560 | 59.34 | 4 | 60.0 | 4.4 | 18.1 | 4.6 |
| 2 6 1 | 1.5550 | 59.39 | 4 | 33.5 | 1.4 | 9.7 | 1.3 |
| 4 4 −2 | 1.5538 | 59.44 | 4 | 14.9 | 0.3 | 15.0 | 3.1 |
| 4 6 −1 | 1.5533 | 59.46 | 4 | 44.0 | 2.3 | 23.7 | 7.8 |
| 7 1 1 | 1.5097 | 61.36 | 4 | 48.6 | 2.7 | 27.1 | 9.8 |
| 9 1 −1 | 1.5056 | 61.54 | 4 | 45.3 | 2.3 | 19.9 | 5.3 |
| 3 7 0 | 1.4792 | 62.77 | 4 | 77.9 | 6.5 | 23.2 | 7.0 |
| 4 0 2 | 1.4697 | 63.22 | 2 | 39.1 | 0.8 | 24.9 | 3.9 |
| 8 0 −2 | 1.4640 | 63.49 | 2 | 25.7 | 0.3 | 31.6 | 6.3 |
| 1 7 −1 | 1.4587 | 63.75 | 4 | 32.7 | 1.1 | 12.5 | 2.0 |
| 1 5 −2 | 1.4578 | 63.80 | 4 | 59.7 | 3.7 | 20.5 | 5.3 |
| 3 5 −2 | 1.4568 | 63.84 | 4 | 33.7 | 1.2 | 22.0 | 6.1 |
| 9 1 0 | 1.4542 | 63.97 | 4 | 105.3 | 11.4 | 49.3 | 30.6 |
| 3 3 2 | 1.4515 | 64.10 | 4 | 101.8 | 10.6 | 58.6 | 43.1 |
| 6 4 1 | 1.4480 | 64.28 | 4 | 53.2 | 2.9 | 21.8 | 5.9 |
| 7 3 −2 | 1.4469 | 64.33 | 4 | 88.9 | 8.0 | 51.2 | 32.7 |
| 7 5 −1 | 1.4452 | 64.42 | 4 | 32.9 | 1.1 | 19.7 | 4.8 |
| 8 4 −1 | 1.4448 | 64.44 | 4 | 84.1 | 7.2 | 44.6 | 24.7 |
| 2 4 2 | 1.4415 | 64.60 | 4 | 80.9 | 6.6 | 61.3 | 46.6 |
| 6 4 −2 | 1.4379 | 64.78 | 4 | 103.5 | 10.7 | 64.6 | 51.5 |
| 7 5 0 | 1.4317 | 65.10 | 4 | 32.3 | 1.0 | 12.8 | 2.0 |
| 1 7 1 | 1.4248 | 65.46 | 4 | 65.7 | 4.2 | 38.3 | 17.9 |
| 3 7 −1 | 1.4239 | 65.50 | 4 | 35.4 | 1.2 | 14.2 | 2.4 |
| 4 2 2 | 1.4198 | 65.71 | 4 | 29.7 | 0.9 | 21.6 | 5.6 |
| 8 4 0 | 1.4150 | 65.97 | 4 | 37.7 | 1.4 | 14.7 | 2.6 |
| 7 3 1 | 1.4073 | 66.37 | 4 | 67.0 | 4.3 | 14.3 | 2.4 |
| 4 6 1 | 1.4071 | 66.38 | 4 | 81.8 | 6.4 | 31.7 | 12.0 |
| 6 6 −1 | 1.4050 | 66.49 | 4 | 58.1 | 3.2 | 23.2 | 6.4 |
| 9 3 −1 | 1.4040 | 66.55 | 4 | 51.0 | 2.5 | 5.1 | 0.3 |
| 5 5 −2 | 1.3899 | 67.31 | 4 | 45.4 | 1.9 | 33.0 | 12.8 |
| 0 8 0 | 1.3743 | 68.18 | 2 | 143.5 | 9.3 | 100.5 | 58.0 |
| 10 0 −1 | 1.3729 | 68.26 | 2 | 49.0 | 1.1 | 19.6 | 2.2 |
| 9 3 0 | 1.3620 | 68.88 | 4 | 69.5 | 4.3 | 40.4 | 18.5 |
| 5 1 2 | 1.3539 | 69.35 | 4 | 54.8 | 2.6 | 34.4 | 13.3 |
| 5 7 0 | 1.3499 | 69.59 | 4 | 30.0 | 0.8 | 10.9 | 1.3 |
| 9 1 −2 | 1.3487 | 69.66 | 4 | 59.3 | 3.0 | 31.6 | 11.1 |

### Limits

As a test, six supercells were drawn from the harmonic phonons' own distribution of displacements, with zero-point motion. This is the rms force that the harmonic constants miss in them, as a share of the whole, at the first of 100, 300 and 600 K where it passes 40%. The test's supercell is smaller than the phonons', and has harmonic constants of its own. A large share need not shift an element's mean frequency much.

| T (K) | All atoms of S7 | O | Cr | Se |
| --- | --- | --- | --- | --- |
| 600 | 38% | 37% | 27% | 43% |

Texture, absorption, anomalous scattering and diffuse scattering are left out. The neutron pattern is the nuclei's alone, with no magnetic lines. For Se in S7 43% of the rms force isn't harmonic at 600 K, so that element's motion is rough from there. No separate long-range electric term is added to the phonons, so the splitting of longitudinal from transverse optical modes is missing at Γ and rough near it.

## Local structure and the atoms' vibrations of polymorph S7

The phonons here are calculated in the learned interatomic potential that was used for the structure search.

Total scattering and X-ray absorption fine structure see distances between atoms, blurred by vibration. Neighbours tend to move together, so the blur is less than their separate motions would give. For two atoms joined by the unit vector d, the mean square relative displacement is σ² = d·U₁·d + d·U₂·d − 2⟨(d·u₁)(d·u₂)⟩, where U is an atom's own mean square displacement and the last term is summed over all the phonons with their phases.

### Polymorph S7

The phonons are the learned potential's, from a supercell of 2574 atoms and a mesh of 16×6×6 wave vectors. Distances are those of its static structure, with no thermal expansion.

#### Near contacts

Each row is a set of contacts that symmetry makes equal, in the first shell of its two elements. Two elements are listed if their shortest distance is within 1.25 times the larger of their nearest-neighbour distances. A shell ends at the widest gap in their distances that begins within 1.35 times the shortest. σ² is in Å². The last column is the share of the two atoms' separate motion at 300 K that their moving together removes.

| Pair | Length (Å) | In the primitive cell | σ² at 20 K | σ² at 100 K | σ² at 200 K | σ² at 300 K | σ² at 450 K | σ² at 600 K | Correlation |
| --- | --- | --- | --- | --- | --- | --- | --- | --- | --- |
| Cr–O | 1.956 | 2 | 0.0024 | 0.0025 | 0.0027 | 0.0032 | 0.0040 | 0.0050 | 61% |
| Cr–O | 1.960 | 2 | 0.0024 | 0.0025 | 0.0028 | 0.0032 | 0.0041 | 0.0051 | 62% |
| Cr–O | 1.972 | 2 | 0.0026 | 0.0027 | 0.0029 | 0.0034 | 0.0043 | 0.0054 | 62% |
| Cr–O | 1.975 | 2 | 0.0026 | 0.0027 | 0.0030 | 0.0035 | 0.0044 | 0.0055 | 63% |
| Cr–O | 1.976 | 2 | 0.0026 | 0.0026 | 0.0029 | 0.0033 | 0.0042 | 0.0052 | 62% |
| Cr–O | 1.978 | 2 | 0.0026 | 0.0026 | 0.0029 | 0.0033 | 0.0042 | 0.0052 | 61% |
| Cr–O | 1.980 | 2 | 0.0026 | 0.0026 | 0.0029 | 0.0034 | 0.0043 | 0.0053 | 62% |
| Cr–O | 1.981 | 2 | 0.0026 | 0.0026 | 0.0029 | 0.0034 | 0.0043 | 0.0053 | 61% |
| Cr–O | 2.002 | 2 | 0.0029 | 0.0030 | 0.0033 | 0.0038 | 0.0049 | 0.0062 | 58% |
| Cr–O | 2.002 | 2 | 0.0030 | 0.0030 | 0.0033 | 0.0038 | 0.0049 | 0.0062 | 57% |
| Cr–O | 2.007 | 2 | 0.0030 | 0.0030 | 0.0033 | 0.0039 | 0.0050 | 0.0063 | 57% |
| Cr–O | 2.009 | 2 | 0.0030 | 0.0030 | 0.0033 | 0.0039 | 0.0051 | 0.0063 | 56% |
| Se–O | 1.649 | 2 | 0.0015 | 0.0015 | 0.0015 | 0.0016 | 0.0017 | 0.0020 | 89% |
| Se–O | 1.654 | 2 | 0.0015 | 0.0015 | 0.0015 | 0.0016 | 0.0018 | 0.0021 | 88% |
| Se–O | 1.679 | 2 | 0.0016 | 0.0016 | 0.0016 | 0.0017 | 0.0020 | 0.0023 | 89% |
| Se–O | 1.681 | 2 | 0.0016 | 0.0016 | 0.0017 | 0.0017 | 0.0020 | 0.0023 | 88% |
| Se–O | 1.806 | 2 | 0.0023 | 0.0023 | 0.0024 | 0.0028 | 0.0034 | 0.0042 | 93% |
| Se–O | 1.814 | 2 | 0.0023 | 0.0024 | 0.0025 | 0.0029 | 0.0036 | 0.0045 | 88% |

Where a shell is narrow, a measurement sees its thermal σ² and the static variance of its lengths added together. By kind, and split at any gap of over 0.2 Å, these are:

| Pair | Contacts in the primitive cell | Mean length (Å) | Static variance (Å²) | Thermal σ² at 20 K (Å²) | At 300 K | Range of lengths (Å) | Range of σ² at 300 K |
| --- | --- | --- | --- | --- | --- | --- | --- |
| Cr–O | 24 | 1.983 | 0.0003 | 0.0027 | 0.0035 | 1.956 to 2.009 | 0.0032 to 0.0039 |
| Se–O | 12 | 1.714 | 0.0048 | 0.0018 | 0.0020 | 1.649 to 1.814 | 0.0016 to 0.0029 |

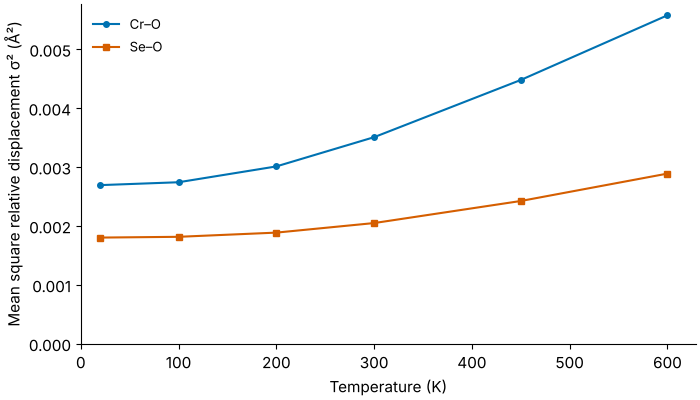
The mean σ² of each kind of near contact in S7. A stiff bond has a small value that rises slowly.

#### Pair distribution

Every pair within 13.5 Å adds a Gaussian of variance σ² at its distance. With ρᵢⱼ(r) the pairs of two elements per Å and per atom, each counted from both of its atoms, ρ the atoms per Å³ and w an element's weight, G(r) = Σ wᵢ·wⱼ·ρᵢⱼ(r)/(⟨w⟩²·r) − 4πr·ρ. Here ρ = 1/12.777. For X-rays w is taken as the atomic number, and for neutrons it is the natural element's scattering length in pymatgen's table. At 300 K, in 1/Å²:

| r (Å) | X-rays | neutrons |
| --- | --- | --- |
| 1.20 | −1.18 | −1.18 |
| 1.30 | −1.28 | −1.28 |
| 1.40 | −1.38 | −1.38 |
| 1.50 | −1.47 | −1.47 |
| 1.60 | −0.07 | 0.28 |
| 1.70 | 1.69 | 2.48 |
| 1.80 | −0.02 | 0.36 |
| 1.90 | 0.88 | 0.49 |
| 2.00 | 3.35 | 2.27 |
| 2.10 | −1.18 | −1.36 |
| 2.20 | −2.15 | −2.15 |
| 2.30 | −2.26 | −2.25 |
| 2.40 | −2.29 | −2.10 |
| 2.50 | −1.97 | −0.68 |
| 2.60 | −1.54 | 1.01 |
| 2.70 | −1.41 | 1.46 |
| 2.80 | −1.38 | 0.45 |
| 2.90 | 1.47 | 0.64 |
| 3.00 | 0.69 | 0.52 |
| 3.10 | 0.35 | 0.14 |
| 3.20 | 1.39 | −0.10 |
| 3.30 | 1.61 | −0.30 |
| 3.40 | 1.18 | −0.10 |
| 3.50 | −0.46 | −0.60 |
| 3.60 | −0.90 | −0.74 |
| 3.70 | −0.25 | −0.38 |
| 3.80 | 0.70 | 0.00 |
| 3.90 | 2.21 | 1.10 |
| 4.00 | 0.98 | 0.45 |
| 4.10 | −0.55 | −0.92 |
| 4.20 | −1.01 | −1.04 |
| 4.30 | −0.33 | −0.30 |
| 4.40 | 2.09 | 1.37 |
| 4.50 | 1.76 | 0.93 |
| 4.60 | 0.53 | 0.64 |
| 4.70 | 0.34 | 1.23 |
| 4.80 | −0.27 | 0.65 |
| 4.90 | −0.71 | 0.32 |
| 5.00 | −0.32 | 0.47 |
| 5.10 | −0.62 | 0.37 |
| 5.20 | −1.29 | −0.01 |
| 5.30 | −1.68 | −0.31 |
| 5.40 | −0.96 | −0.41 |
| 5.50 | −0.25 | −0.83 |
| 5.60 | −0.39 | −1.18 |
| 5.70 | −0.25 | −0.94 |
| 5.80 | 0.36 | −0.41 |
| 5.90 | 1.14 | 0.19 |
| 6.00 | 1.41 | 0.55 |
| 6.10 | 1.25 | 1.01 |
| 6.20 | 0.55 | 0.75 |
| 6.30 | 0.53 | 0.49 |
| 6.40 | −0.50 | 0.22 |
| 6.50 | −1.46 | −0.96 |
| 6.60 | −1.38 | −1.83 |
| 6.70 | −0.48 | −1.26 |
| 6.80 | 0.34 | −0.22 |
| 6.90 | 0.05 | −0.03 |
| 7.00 | −0.55 | −0.17 |
| 7.10 | −0.74 | −0.05 |
| 7.20 | −0.59 | 0.27 |
| 7.30 | −0.57 | 0.45 |
| 7.40 | −0.15 | 0.37 |
| 7.50 | 0.87 | 0.39 |
| 7.60 | 1.10 | 0.48 |
| 7.70 | 1.14 | 0.53 |
| 7.80 | 1.12 | 0.24 |
| 7.90 | 0.17 | −0.51 |
| 8.00 | −0.66 | −0.95 |

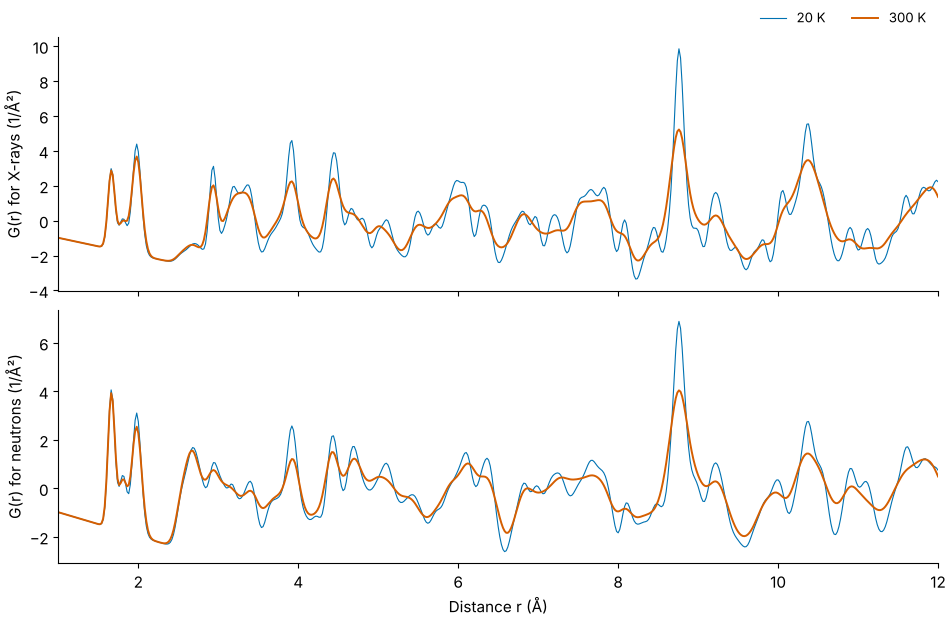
The reduced pair distribution function of S7 at 20 and 300 K, weighted for X-rays and for neutrons. The peaks' widths come from harmonic vibration alone, with no instrument's blur.

#### Kinetic energies and isotopes

An atom's kinetic energy K is half of its share of every mode's energy, and its mean force constant is its mass times its mean square angular frequency. K exceeds the classical 3kT/2 by an amount that, when hot, goes as the force constant over the mass, so among one element's sites the stiffest draws the heavy isotopes most. Modes too soft to count elsewhere are given their classical energy here. For a nominal isotope one unit heavier than the element's mean mass m, whether or not it has one, ln β = (K/kT − 3/2)/(m + 1), to first order in the mass. For the first site below at 300 K that is (56.750/25.852 − 1.5)/(16.00 + 1) = 40.89×10⁻³. Between two phases at equilibrium the difference of their 1000 ln β is the vibrational part of the fractionation, per thousand. In the heaviest elements the nucleus's size matters more.

| Element | Atoms | Nearest neighbour (Å) | K at 20 K (meV) | K at 300 K | K at 600 K | Force constant (N/m) | 1000 ln β at 300 K | At 600 K |
| --- | --- | --- | --- | --- | --- | --- | --- | --- |
| O | 1 | 1.980 | 46.775 | 56.750 | 87.285 | 254 | 40.89 | 11.07 |
| O | 2 | 1.649 | 42.517 | 57.282 | 88.238 | 288 | 42.11 | 12.15 |
| O | 2 | 1.654 | 43.141 | 57.337 | 88.192 | 286 | 42.23 | 12.10 |
| O | 2 | 1.976 | 46.688 | 56.696 | 87.257 | 254 | 40.77 | 11.04 |
| O | 1 | 1.978 | 46.514 | 56.581 | 87.191 | 252 | 40.51 | 10.96 |
| O | 2 | 1.679 | 43.158 | 56.701 | 87.636 | 268 | 40.78 | 11.47 |
| O | 2 | 1.806 | 38.011 | 52.987 | 85.290 | 203 | 32.33 | 8.80 |
| O | 2 | 1.681 | 42.715 | 56.407 | 87.475 | 264 | 40.12 | 11.29 |
| Cr | 2 | 1.972 | 29.537 | 47.003 | 81.879 | 363 | 6.00 | 1.58 |
| Cr | 1 | 1.960 | 29.445 | 46.921 | 81.835 | 359 | 5.94 | 1.56 |
| Cr | 1 | 1.956 | 29.575 | 46.996 | 81.877 | 363 | 6.00 | 1.58 |
| Se | 2 | 1.654 | 23.485 | 46.193 | 81.654 | 535 | 3.59 | 0.99 |
| Se | 2 | 1.649 | 23.000 | 46.186 | 81.665 | 537 | 3.58 | 0.99 |

### Limits

As a test, six supercells were drawn from the harmonic phonons' own distribution of displacements, with zero-point motion. This is the rms force that the harmonic constants miss in them, as a share of the whole, at the first of 100, 300 and 600 K where it passes 40%. The test's supercell is smaller than the phonons', and has harmonic constants of its own. A large share need not shift an element's mean frequency much.

| T (K) | All atoms of S7 | O | Cr | Se |
| --- | --- | --- | --- | --- |
| 600 | 38% | 37% | 27% | 43% |

The motion is harmonic, so the peaks are symmetric. These values have no error bar of their own. The potential has no spins, so magnetic order, its heat capacity and its coupling to the lattice are left out. For Se in S7 43% of the rms force isn't harmonic at 600 K, so that element's motion is rough from there. No separate long-range electric term is added to the phonons, so the splitting of longitudinal from transverse optical modes is missing at Γ and rough near it.

## Optical properties of Cr2Se2O7 in polymorph S7

It is one ordered structure, in space group C2.

#### Set-up

The cell has 22 atoms, and these vectors in Å, which fix the axes x, y and z and all fractional coordinates: a₁ = (-1.0950, 0.0000, 3.7688); a₂ = (6.8570, -5.4766, 0.0031); a₃ = (6.8570, 5.4766, 0.0031). The ground state is that of r²SCAN+rVV10 in VASP, at 600 eV on a 6×3×3 mesh, with 164 valence electrons. A Hubbard U − J of 2.2 eV on the d shell of Cr is added, as calculated in VASP for this composition, chosen within the range tried to match HSE06's moment, and the structure is kept as it was relaxed, without a U and with the relaxation's own spins. The spins are in the lowest collinear order that was found for a cell of 22 atoms, with all parallel.

(This output is printed above, under “Charges and bonding of Cr2Se2O7 in polymorph S7”.)

Its density was then held while many empty bands were found on other meshes. ε₂ is the sum of the squared dipoles of all the vertical transitions at each energy, integrated by tetrahedra, and ε₁ follows from it by the Kramers–Kronig relation. This treats electrons and holes as independent, so it has no excitons, no local fields and no transitions that need a phonon. These are the optical run's main settings.

```
ENCUT = 600
NBANDS = 182
ISMEAR = -5
SIGMA = 0.03
ISPIN = 2
LDAU = True
LDAUL = -1 2 -1
LDAUU = 0.0 2.2 0.0
METAGGA = R2SCAN
LUSE_VDW = True
BPARAM = 11.95
CPARAM = 0.0093
ICHARG = 11
LOPTICS = True
OMEGAMAX = 120
NEDOS = 12001
CSHIFT = 1e-06
```

#### Convergence

On the 6×3×3 mesh VASP's real part begins with the static tensor:

```
  frequency dependent      REAL DIELECTRIC FUNCTION (independent particle, no local field effects) density-density
     E(ev)        X           Y           Z          XY          YZ          ZX
    0.000000    4.357259    4.614602    3.859369   -0.000000   -0.000000    0.132053
```

On the 8×4×4 mesh VASP's real part begins with the static tensor:

```
  frequency dependent      REAL DIELECTRIC FUNCTION (independent particle, no local field effects) density-density
     E(ev)        X           Y           Z          XY          YZ          ZX
    0.000000    4.369332    4.629120    3.865021   -0.000000   -0.000000    0.133846
```

| Mesh | Distinct points | Bands | Complete to (eV) | Least direct gap (eV) | ε₁(0) along x | Along y | Along z | Mean |
| --- | --- | --- | --- | --- | --- | --- | --- | --- |
| 6×3×3 | 20 | 184 | 26.32 | 3.422 | 4.357 | 4.615 | 3.859 | 4.277 |
| 8×4×4 | 44 | 192 | 27.49 | 3.420 | 4.369 | 4.629 | 3.865 | 4.288 |

A run is complete up to its top band's lowest level, measured from the valence top. VASP rounds the number of bands up to suit its processors, so two meshes can have unlike numbers. The finer mesh is the one used from here on. As a check, the static limit was also summed directly from the dipoles at the mesh's points, as ε = 1 + (8π e²/V) Σ w r²/ΔE, where r² is the squared dipole as a mean over x, y and z, with e² = 14.400 eV Å, V = 283.09 Å³ and w each point's weight with its spins. That gives 4.290, against 4.288 from VASP. Up to 24 eV, where both runs are complete, this sum is 4.182 on the coarser mesh and 4.178 on the finer. The table shows how this sum and the oscillator strengths build up with the transitions' energy.

| Up to (eV) | ε₁(0) so far | Electrons' worth of strength |
| --- | --- | --- |
| 4 | 1.082 | 0.25 |
| 5 | 1.455 | 1.83 |
| 6 | 1.948 | 4.91 |
| 7 | 2.447 | 9.22 |
| 8 | 2.801 | 13.29 |
| 9 | 3.047 | 16.91 |
| 10 | 3.223 | 20.16 |
| 11 | 3.392 | 24.00 |
| 12 | 3.508 | 27.12 |
| 14 | 3.679 | 33.11 |
| 16 | 3.833 | 40.18 |
| 18 | 3.956 | 47.45 |
| 20 | 4.055 | 54.78 |
| 22 | 4.129 | 61.41 |
| 24 | 4.178 | 66.67 |
| 26 | 4.214 | 71.29 |
| 28 | 4.239 | 75.09 |
| 30 | 4.254 | 77.61 |
| all | 4.290 | 91.89 |

A complete set of bands would give about the cell's 164 electrons, so 72 are missing, all in transitions above 27.49 eV. One electron's strength at the energy ΔE adds (4π e² ħ²/mV)/ΔE² = 4.87 eV²/ΔE² to the static permittivity. So the permittivity here is too low, by at most 72 × 4.87/27.49² = 0.46, and by less as far as those transitions lie higher.

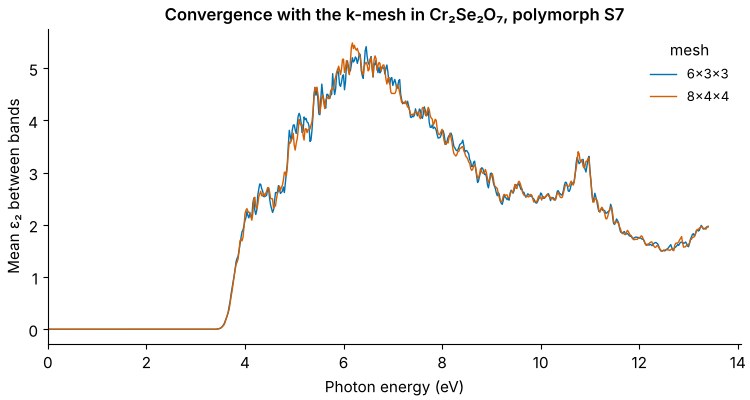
The mean ε₂ of transitions between bands on each k-mesh, as calculated, with no shift and no further smoothing.

#### The gap

The band edges were sought on the finer mesh and in a further run at the held density, at Γ and at the points where the band edges lay without a U. These are VASP's levels in eV round the gap, where the edges and the least direct gap lie.

```
 spin component 1
 k-point     5 :       0.5000    0.0000    0.0000
  band No.  band energies     occupation
     87       3.2690      1.00000
     88       3.3105      1.00000
     89       6.9641      0.00000
     90       7.0503      0.00000
 spin component 2
 k-point     4 :       0.0000    0.0000    0.0000
  band No.  band energies     occupation
     75       1.9470      1.00000
     76       1.9965      1.00000
     77       6.2678      0.00000
     78       6.7286      0.00000
 spin component 1
 k-point     1 :       0.0000    0.2500    0.0000
  band No.  band energies     occupation
     87       2.8998      1.00000
     88       2.9749      1.00000
     89       6.3947      0.00000
     90       6.6166      0.00000
```

So r²SCAN+rVV10+U has the valence top at (0.5, 0, 0), spin 1 and the conduction bottom at Γ, spin 2, and its gap is 6.2678 − 3.3105 = 2.957 eV. The least direct gap is 3.420 eV, at (0, 0.25, 0), spin 1.

A semilocal functional tends to make gaps too narrow, so the levels were calculated again in the hybrid HSE06, with no U. A gap needs fewer k-points than a spectrum does. It was run at 500 eV on a 4×2×2 mesh, with the points where the band edges lay without a U added at no weight where the mesh lacks them. r²SCAN+U was run first with the same settings and no rVV10, to give the starting orbitals and a gap to compare with.

```
 spin component 1
 k-point     1 :       0.0000    0.0000    0.0000
  band No.  band energies     occupation
     87       2.9254      1.00000
     88       2.9327      1.00000
     89       6.3688      0.00000
     90       6.6801      0.00000
 k-point     2 :       0.2500    0.0000    0.0000
  band No.  band energies     occupation
     87       2.8706      1.00000
     88       3.0987      1.00000
     89       6.9688      0.00000
     90       7.0106      0.00000
 k-point     3 :       0.5000    0.0000    0.0000
  band No.  band energies     occupation
     87       3.2729      1.00000
     88       3.3148      1.00000
     89       6.9891      0.00000
     90       7.0698      0.00000
 k-point     4 :       0.0000    0.5000    0.0000
  band No.  band energies     occupation
     87       2.8727      1.00000
     88       3.0228      1.00000
     89       6.4819      0.00000
     90       6.5832      0.00000
 k-point     5 :       0.2500    0.5000    0.0000
  band No.  band energies     occupation
     87       2.9408      1.00000
     88       3.1288      1.00000
     89       6.8690      0.00000
     90       6.9577      0.00000
 k-point     6 :       0.5000    0.5000    0.0000
  band No.  band energies     occupation
     87       3.2144      1.00000
     88       3.3066      1.00000
     89       6.8472      0.00000
     90       7.0023      0.00000
 k-point     7 :       0.0000    0.5000    0.5000
  band No.  band energies     occupation
     87       2.8845      1.00000
     88       2.8927      1.00000
     89       6.5327      0.00000
     90       6.5796      0.00000
 k-point     8 :       0.2500    0.5000    0.5000
  band No.  band energies     occupation
     87       2.9162      1.00000
     88       3.0691      1.00000
     89       6.8257      0.00000
     90       6.9961      0.00000
 k-point     9 :       0.5000    0.5000    0.5000
  band No.  band energies     occupation
     87       3.2167      1.00000
     88       3.2366      1.00000
     89       6.8293      0.00000
     90       7.1252      0.00000
 k-point    10 :       0.5000   -0.7454   -0.2546
  band No.  band energies     occupation
     87       3.2132      1.00000
     88       3.3086      1.00000
     89       6.7998      0.00000
     90       7.0969      0.00000
 spin component 2
 k-point     1 :       0.0000    0.0000    0.0000
  band No.  band energies     occupation
     75       1.9636      1.00000
     76       2.0105      1.00000
     77       6.2986      0.00000
     78       6.7535      0.00000
 k-point     2 :       0.2500    0.0000    0.0000
  band No.  band energies     occupation
     75       2.1307      1.00000
     76       2.2637      1.00000
     77       6.6121      0.00000
     78       7.0109      0.00000
 k-point     3 :       0.5000    0.0000    0.0000
  band No.  band energies     occupation
     75       2.6025      1.00000
     76       2.7230      1.00000
     77       6.8767      0.00000
     78       7.0267      0.00000
 k-point     4 :       0.0000    0.5000    0.0000
  band No.  band energies     occupation
     75       1.9148      1.00000
     76       1.9939      1.00000
     77       6.5257      0.00000
     78       6.5921      0.00000
 k-point     5 :       0.2500    0.5000    0.0000
  band No.  band energies     occupation
     75       2.1745      1.00000
     76       2.2548      1.00000
     77       6.7464      0.00000
     78       6.9202      0.00000
 k-point     6 :       0.5000    0.5000    0.0000
  band No.  band energies     occupation
     75       2.6613      1.00000
     76       2.7142      1.00000
     77       6.9046      0.00000
     78       6.9620      0.00000
 k-point     7 :       0.0000    0.5000    0.5000
  band No.  band energies     occupation
     75       1.8530      1.00000
     76       2.0163      1.00000
     77       6.3569      0.00000
     78       6.7243      0.00000
 k-point     8 :       0.2500    0.5000    0.5000
  band No.  band energies     occupation
     75       2.0949      1.00000
     76       2.3145      1.00000
     77       6.7452      0.00000
     78       6.8416      0.00000
 k-point     9 :       0.5000    0.5000    0.5000
  band No.  band energies     occupation
     75       2.6548      1.00000
     76       2.6671      1.00000
     77       6.8797      0.00000
     78       6.9863      0.00000
 k-point    10 :       0.5000   -0.7454   -0.2546
  band No.  band energies     occupation
     75       2.6315      1.00000
     76       2.7099      1.00000
     77       6.9108      0.00000
     78       6.9504      0.00000
```

Its gap is 6.2986 − 3.3148 = 2.984 eV, and its least direct gap among these few points 3.436 eV. The hybrid then took these settings and cycles.

```
ENCUT = 500
NBANDS = 112
ISPIN = 2
GGA = PE
LHFCALC = True
HFSCREEN = 0.20787
PRECFOCK = Fast
```

```
       N       E                     dE             d eps       ncg     rms          rms(c)
DAV:   1    -0.204068047120E+03   -0.20407E+03   -0.26697E+00  6728   0.158E+01    0.135E+00
DAV:   2    -0.204107546818E+03   -0.39500E-01   -0.24491E-01  8488   0.415E+00    0.109E+00
DAV:   3    -0.204099748235E+03    0.77986E-02   -0.19609E-02  8592   0.135E+00    0.803E-01
DAV:   4    -0.204096056538E+03    0.36917E-02   -0.61812E-03  7656   0.748E-01    0.573E-01
DAV:   5    -0.204094468156E+03    0.15884E-02   -0.13146E-03  4744   0.428E-01    0.423E-01
DAV:   6    -0.204093735768E+03    0.73239E-03   -0.17335E-03  4264   0.378E-01    0.308E-01
DAV:   7    -0.204093411845E+03    0.32392E-03   -0.77010E-04  2952   0.331E-01    0.228E-01
DAV:   8    -0.204093254719E+03    0.15713E-03   -0.52813E-04  2896   0.337E-01
   1 F= -.20409325E+03 E0= -.20409325E+03  d E =-.272513E-24  mag=    12.0000
```

These are its levels at every point that was run.

```
 spin component 1
 k-point     1 :       0.0000    0.0000    0.0000
  band No.  band energies     occupation
     87       2.3040      1.00000
     88       2.3101      1.00000
     89       6.6037      0.00000
     90       6.9482      0.00000
 k-point     2 :       0.2500    0.0000    0.0000
  band No.  band energies     occupation
     87       2.2693      1.00000
     88       2.4851      1.00000
     89       7.3238      0.00000
     90       7.3602      0.00000
 k-point     3 :       0.5000    0.0000    0.0000
  band No.  band energies     occupation
     87       2.6912      1.00000
     88       2.7320      1.00000
     89       7.3490      0.00000
     90       7.4332      0.00000
 k-point     4 :       0.0000    0.5000    0.0000
  band No.  band energies     occupation
     87       2.2535      1.00000
     88       2.4072      1.00000
     89       6.7183      0.00000
     90       6.8469      0.00000
 k-point     5 :       0.2500    0.5000    0.0000
  band No.  band energies     occupation
     87       2.3216      1.00000
     88       2.5215      1.00000
     89       7.2156      0.00000
     90       7.3127      0.00000
 k-point     6 :       0.5000    0.5000    0.0000
  band No.  band energies     occupation
     87       2.6229      1.00000
     88       2.7216      1.00000
     89       7.1852      0.00000
     90       7.3639      0.00000
 k-point     7 :       0.0000    0.5000    0.5000
  band No.  band energies     occupation
     87       2.2784      1.00000
     88       2.2794      1.00000
     89       6.8084      0.00000
     90       6.8441      0.00000
 k-point     8 :       0.2500    0.5000    0.5000
  band No.  band energies     occupation
     87       2.2995      1.00000
     88       2.4685      1.00000
     89       7.1834      0.00000
     90       7.3657      0.00000
 k-point     9 :       0.5000    0.5000    0.5000
  band No.  band energies     occupation
     87       2.6320      1.00000
     88       2.6687      1.00000
     89       7.1667      0.00000
     90       7.4691      0.00000
 k-point    10 :       0.5000   -0.7454   -0.2546
  band No.  band energies     occupation
     87       2.6189      1.00000
     88       2.7239      1.00000
     89       7.1332      0.00000
     90       7.4773      0.00000
 spin component 2
 k-point     1 :       0.0000    0.0000    0.0000
  band No.  band energies     occupation
     75       1.2126      1.00000
     76       1.2554      1.00000
     77       6.5257      0.00000
     78       6.9221      0.00000
 k-point     2 :       0.2500    0.0000    0.0000
  band No.  band energies     occupation
     75       1.4632      1.00000
     76       1.6102      1.00000
     77       6.9082      0.00000
     78       7.3631      0.00000
 k-point     3 :       0.5000    0.0000    0.0000
  band No.  band energies     occupation
     75       1.9870      1.00000
     76       2.1008      1.00000
     77       7.2011      0.00000
     78       7.4079      0.00000
 k-point     4 :       0.0000    0.5000    0.0000
  band No.  band energies     occupation
     75       1.1498      1.00000
     76       1.2075      1.00000
     77       6.6655      0.00000
     78       6.9374      0.00000
 k-point     5 :       0.2500    0.5000    0.0000
  band No.  band energies     occupation
     75       1.5080      1.00000
     76       1.5889      1.00000
     77       7.0715      0.00000
     78       7.2665      0.00000
 k-point     6 :       0.5000    0.5000    0.0000
  band No.  band energies     occupation
     75       2.0372      1.00000
     76       2.0928      1.00000
     77       7.2480      0.00000
     78       7.3322      0.00000
 k-point     7 :       0.0000    0.5000    0.5000
  band No.  band energies     occupation
     75       1.1415      1.00000
     76       1.2145      1.00000
     77       6.5412      0.00000
     78       7.0059      0.00000
 k-point     8 :       0.2500    0.5000    0.5000
  band No.  band energies     occupation
     75       1.4365      1.00000
     76       1.6493      1.00000
     77       7.0735      0.00000
     78       7.1718      0.00000
 k-point     9 :       0.5000    0.5000    0.5000
  band No.  band energies     occupation
     75       2.0244      1.00000
     76       2.0586      1.00000
     77       7.2153      0.00000
     78       7.3576      0.00000
 k-point    10 :       0.5000   -0.7454   -0.2546
  band No.  band energies     occupation
     75       2.0203      1.00000
     76       2.0831      1.00000
     77       7.2534      0.00000
     78       7.3192      0.00000
```

The valence top lies at (0.5, 0, 0) in spin 1 and the conduction bottom at Γ in spin 2, so the gap is 6.5257 − 2.7320 = 3.794 eV. Among these points the least direct gap is 4.294 eV, at Γ. At the same settings the hybrid thus changes the gap by +0.810 eV. Those settings, with no rVV10, a lower cutoff and fewer points, take the gap from r²SCAN+rVV10+U's 2.957 to 2.984 eV, which no error bar here covers. Against the gap of the spectrum's own bands, HSE06's lies 3.7937 − 2.9573 = 0.8364 eV higher. Moving all their empty levels up by that puts their least direct gap at 3.420 + 0.836 = 4.26 eV.

These are the gaps within each spin, from the levels of those two runs.

| Spin | r²SCAN+U (eV) | HSE06 (eV) | Change |
| --- | --- | --- | --- |
| 1 | 3.054 | 3.872 | +0.818 |
| 2 | 3.576 | 4.425 | +0.849 |

For an error bar both were run again on a 3×1×1 mesh. First r²SCAN+U, then HSE06:

```
 spin component 1
 k-point     3 :       0.5000   -0.7454   -0.2546
  band No.  band energies     occupation
     87       3.2007      1.00000
     88       3.2976      0.98473
     89       6.7925      0.00000
     90       7.0984      0.00000
 spin component 2
 k-point     1 :       0.0000    0.0000    0.0000
  band No.  band energies     occupation
     75       1.9719      1.00000
     76       2.0204      1.00000
     77       6.2938      0.00000
     78       6.7387      0.00000
```

```
 spin component 1
 k-point     3 :       0.5000   -0.7454   -0.2546
  band No.  band energies     occupation
     87       2.6128      1.00000
     88       2.7218      1.00000
     89       7.1226      0.00000
     90       7.4736      0.00000
 spin component 2
 k-point     4 :       0.0000   -0.5000   -0.5000
  band No.  band energies     occupation
     75       1.1678      1.00000
     76       1.2415      1.00000
     77       6.5262      0.00000
     78       7.0012      0.00000
```

Here the gaps are 6.2938 − 3.2976 = 2.996 eV and 6.5262 − 2.7218 = 3.804 eV, so the hybrid's change is +0.808 eV. HSE06's gaps on the two meshes differ by |3.7937 − 3.8044| = 0.0107 eV.

Heavy atoms' orbitals make up part of the band edges, but the run with spin–orbit coupling gave no result, because the electrons didn't settle.

#### Which transitions are allowed

A transition's oscillator strength along an axis is f = ΔE |r|² / (ħ²/2m), with r the dipole between its two states, read from VASP's file WAVEDER. It is added up over degenerate levels, for one spin. ħ²/2m is 3.810 eV Å². Here and below, physical constants are CODATA's. V1 is the highest filled band and C1 the lowest empty one. Here a transition counts as allowed if f reaches 0.05 along some axis, as forbidden if it stays under 0.001, and as weak in between. These are the lowest at the points of the further run, among those from at most the 11 highest filled bands to at most the 7 lowest empty ones, with r²SCAN+rVV10+U's own energies.

At (0, 0.25, 0):

| ΔE (eV) | Spin | From | To | r² along x, y, z (Å²) | f along x | f along y | f along z | Kind |
| --- | --- | --- | --- | --- | --- | --- | --- | --- |
| 3.420 | 1 | V1 (Cr d 62% and O p 34%) | C1 (Cr d 78%) | 0.0015, 0.0041, 0.0031 | 0.0013 | 0.0036 | 0.0028 | weak |
| 3.495 | 1 | V2 (Cr d 59% and O p 36%) | C1 (Cr d 78%) | 0.0235, 0.0053, 0.0129 | 0.0216 | 0.0049 | 0.0118 | weak |
| 3.642 | 1 | V1 (Cr d 62% and O p 34%) | C2 (Cr d 82%) | 0.0065, 0.0008, 0.0096 | 0.0063 | 0.0008 | 0.0092 | weak |
| 3.652 | 1 | V3 (Cr d 55% and O p 40%) | C1 (Cr d 78%) | 0.0069, 0.0046, 0.0671 | 0.0066 | 0.0044 | 0.0644 | allowed |
| 3.674 | 1 | V4 (Cr d 58% and O p 37%) | C1 (Cr d 78%) | 0.0238, 0.0132, 0.0016 | 0.0229 | 0.0128 | 0.0016 | weak |
| 3.688 | 1 | V1 (Cr d 62% and O p 34%) | C3 (Cr d 81%) | 0.0130, 0.0083, 0.1294 | 0.0125 | 0.0081 | 0.1253 | allowed |
| 3.717 | 1 | V2 (Cr d 59% and O p 36%) | C2 (Cr d 82%) | 0.0114, 0.0047, 0.1976 | 0.0111 | 0.0045 | 0.1928 | allowed |
| 3.732 | 1 | V1 (Cr d 62% and O p 34%) | C4 (Cr d 78%) | 0.0109, 0.0127, 0.0334 | 0.0107 | 0.0124 | 0.0327 | weak |
| 3.732 | 1 | V5 (Cr d 60% and O p 37%) | C1 (Cr d 78%) | 0.0087, 0.0782, 0.0000 | 0.0085 | 0.0766 | 0.0000 | allowed |
| 3.763 | 1 | V2 (Cr d 59% and O p 36%) | C3 (Cr d 81%) | 0.0272, 0.0000, 0.1952 | 0.0269 | 0.0000 | 0.1928 | allowed |
| 3.807 | 1 | V2 (Cr d 59% and O p 36%) | C4 (Cr d 78%) | 0.0126, 0.0048, 0.0912 | 0.0126 | 0.0048 | 0.0911 | allowed |
| 3.837 | 1 | V1 (Cr d 62% and O p 34%) | C5 (Cr d 42%, Se p 28% and O p 17%) | 0.0000, 0.0126, 0.0222 | 0.0000 | 0.0126 | 0.0224 | weak |

At (0.5, -0.745, -0.255):

| ΔE (eV) | Spin | From | To | r² along x, y, z (Å²) | f along x | f along y | f along z | Kind |
| --- | --- | --- | --- | --- | --- | --- | --- | --- |
| 3.472 | 1 | V1 (Cr d 63% and O p 32%) | C1 (Cr d 49%, Se p 22% and O p 18%) | 0.0273, 0.0000, 0.0045 | 0.0249 | 0.0000 | 0.0041 | weak |
| 3.568 | 1 | V2 (Cr d 60% and O p 34%) | C1 (Cr d 49%, Se p 22% and O p 18%) | 0.0000, 0.0745, 0.0000 | 0.0000 | 0.0698 | 0.0000 | allowed |
| 3.672 | 1 | V3 (Cr d 58% and O p 36%) | C1 (Cr d 49%, Se p 22% and O p 18%) | 0.0000, 0.0072, 0.0000 | 0.0000 | 0.0069 | 0.0000 | weak |
| 3.689 | 1 | V4 (Cr d 60% and O p 33%) | C1 (Cr d 49%, Se p 22% and O p 18%) | 0.0505, 0.0000, 0.0089 | 0.0489 | 0.0000 | 0.0087 | weak |
| 3.765 | 1 | V5 (Cr d 59% and O p 39%) | C1 (Cr d 49%, Se p 22% and O p 18%) | 0.0000, 0.0062, 0.0000 | 0.0000 | 0.0061 | 0.0000 | weak |
| 3.771 | 1 | V1 (Cr d 63% and O p 32%) | C2 (Se p 44%, O p 28% and Cr d 13%) | 0.0000, 0.2061, 0.0000 | 0.0000 | 0.2040 | 0.0000 | allowed |
| 3.778 | 1 | V6 (Cr d 63% and O p 32%) | C1 (Cr d 49%, Se p 22% and O p 18%) | 0.0140, 0.0000, 0.0030 | 0.0139 | 0.0000 | 0.0030 | weak |
| 3.815 | 1 | V7 (Cr d 56% and O p 36%) | C1 (Cr d 49%, Se p 22% and O p 18%) | 0.0031, 0.0000, 0.0177 | 0.0031 | 0.0000 | 0.0177 | weak |
| 3.834 | 1 | V1 (Cr d 63% and O p 32%) | C3 (Cr d 43%, Se p 25% and O p 22%) | 0.0003, 0.0000, 0.0153 | 0.0003 | 0.0000 | 0.0154 | weak |
| 3.867 | 1 | V2 (Cr d 60% and O p 34%) | C2 (Se p 44%, O p 28% and Cr d 13%) | 0.0232, 0.0000, 0.0021 | 0.0236 | 0.0000 | 0.0022 | weak |
| 3.920 | 1 | V8 (Cr d 63% and O p 32%) | C1 (Cr d 49%, Se p 22% and O p 18%) | 0.0000, 0.0791, 0.0000 | 0.0000 | 0.0814 | 0.0000 | allowed |
| 3.930 | 1 | V2 (Cr d 60% and O p 34%) | C3 (Cr d 43%, Se p 25% and O p 22%) | 0.0000, 0.0030, 0.0000 | 0.0000 | 0.0031 | 0.0000 | weak |

At (0, -0.5, -0.5):

| ΔE (eV) | Spin | From | To | r² along x, y, z (Å²) | f along x | f along y | f along z | Kind |
| --- | --- | --- | --- | --- | --- | --- | --- | --- |
| 3.625 | 1 | V1 (Cr d 65% and O p 29%) | C1 (Cr d 73% and Se p 10%) | 0.0000, 0.0004, 0.0000 | 0.0000 | 0.0004 | 0.0000 | forbidden |
| 3.637 | 1 | V2 (Cr d 58% and O p 34%) | C1 (Cr d 73% and Se p 10%) | 0.0477, 0.0000, 0.4236 | 0.0456 | 0.0000 | 0.4043 | allowed |
| 3.676 | 1 | V1 (Cr d 65% and O p 29%) | C2 (Cr d 84%) | 0.0355, 0.0000, 0.0036 | 0.0342 | 0.0000 | 0.0035 | weak |
| 3.679 | 1 | V3 (Cr d 48% and O p 45%) | C1 (Cr d 73% and Se p 10%) | 0.0000, 0.0009, 0.0000 | 0.0000 | 0.0009 | 0.0000 | forbidden |
| 3.687 | 1 | V2 (Cr d 58% and O p 34%) | C2 (Cr d 84%) | 0.0000, 0.0092, 0.0000 | 0.0000 | 0.0089 | 0.0000 | weak |
| 3.728 | 1 | V1 (Cr d 65% and O p 29%) | C3 (Cr d 88%) | 0.0000, 0.0001, 0.0000 | 0.0000 | 0.0001 | 0.0000 | forbidden |
| 3.730 | 1 | V3 (Cr d 48% and O p 45%) | C2 (Cr d 84%) | 0.0528, 0.0000, 0.7175 | 0.0517 | 0.0000 | 0.7025 | allowed |
| 3.740 | 1 | V2 (Cr d 58% and O p 34%) | C3 (Cr d 88%) | 0.0002, 0.0000, 0.0000 | 0.0002 | 0.0000 | 0.0000 | forbidden |
| 3.748 | 1 | V1 (Cr d 65% and O p 29%) | C4 (Cr d 88%) | 0.0000, 0.0005, 0.0000 | 0.0000 | 0.0005 | 0.0000 | forbidden |
| 3.759 | 1 | V2 (Cr d 58% and O p 34%) | C4 (Cr d 88%) | 0.0185, 0.0000, 0.3571 | 0.0183 | 0.0000 | 0.3523 | allowed |
| 3.780 | 1 | V4 (Cr d 50% and O p 46%) | C1 (Cr d 73% and Se p 10%) | 0.0616, 0.0000, 0.0752 | 0.0611 | 0.0000 | 0.0746 | allowed |
| 3.782 | 1 | V3 (Cr d 48% and O p 45%) | C3 (Cr d 88%) | 0.0000, 0.0000, 0.0000 | 0.0000 | 0.0000 | 0.0000 | forbidden |

At Γ:

| ΔE (eV) | Spin | From | To | r² along x, y, z (Å²) | f along x | f along y | f along z | Kind |
| --- | --- | --- | --- | --- | --- | --- | --- | --- |
| 3.422 | 1 | V1 (Cr d 58% and O p 37%) | C1 (Cr d 77%) | 0.0222, 0.0000, 0.0131 | 0.0199 | 0.0000 | 0.0117 | weak |
| 3.431 | 1 | V2 (Cr d 65% and O p 32%) | C1 (Cr d 77%) | 0.0000, 0.0073, 0.0000 | 0.0000 | 0.0066 | 0.0000 | weak |
| 3.627 | 1 | V3+4 (Cr d 58% and O p 37%) | C1 (Cr d 77%) | 0.0393, 0.0624, 0.0177 | 0.0374 | 0.0594 | 0.0169 | allowed |
| 3.693 | 1 | V5 (Cr d 58% and O p 39%) | C1 (Cr d 77%) | 0.0000, 0.1071, 0.0000 | 0.0000 | 0.1038 | 0.0000 | allowed |
| 3.737 | 1 | V1 (Cr d 58% and O p 37%) | C2 (Cr d 83%) | 0.0317, 0.0000, 0.2796 | 0.0311 | 0.0000 | 0.2742 | allowed |
| 3.746 | 1 | V2 (Cr d 65% and O p 32%) | C2 (Cr d 83%) | 0.0000, 0.0003, 0.0000 | 0.0000 | 0.0003 | 0.0000 | forbidden |
| 3.754 | 1 | V1 (Cr d 58% and O p 37%) | C3 (Cr d 76% and O p 11%) | 0.0000, 0.0100, 0.0000 | 0.0000 | 0.0098 | 0.0000 | weak |
| 3.763 | 1 | V2 (Cr d 65% and O p 32%) | C3 (Cr d 76% and O p 11%) | 0.0003, 0.0000, 0.0012 | 0.0003 | 0.0000 | 0.0012 | weak |
| 3.790 | 1 | V1 (Cr d 58% and O p 37%) | C4 (Cr d 83%) | 0.0448, 0.0000, 0.2940 | 0.0446 | 0.0000 | 0.2924 | allowed |
| 3.799 | 1 | V2 (Cr d 65% and O p 32%) | C4 (Cr d 83%) | 0.0000, 0.0048, 0.0000 | 0.0000 | 0.0048 | 0.0000 | weak |
| 3.825 | 1 | V6 (Cr d 62% and O p 35%) | C1 (Cr d 77%) | 0.0493, 0.0000, 0.0081 | 0.0495 | 0.0000 | 0.0082 | weak |
| 3.862 | 1 | V7 (Cr d 59% and O p 33%) | C1 (Cr d 77%) | 0.0163, 0.0000, 0.1234 | 0.0165 | 0.0000 | 0.1250 | allowed |

The lowest transition, at (0, 0.25, 0), goes from Cr d 62% and O p 34% to Cr d 78%. It is weak, with f = 0.004 along y. The lowest allowed one at the points listed lies 0.148 eV higher, at (0.5, -0.745, -0.255).

#### The spectrum

These are rows of VASP's imaginary part, every 0.1 eV and then every 0.5, on the 8×4×4 mesh, from just under the gap, before any shift.

```
  frequency dependent IMAGINARY DIELECTRIC FUNCTION (independent particle, no local field effects) density-density
     E(ev)      X         Y         Z        XY        YZ        ZX
    3.200000    0.000000    0.000000    0.000000    0.000000    0.000000    0.000000
    3.300000    0.000000    0.000000    0.000000    0.000000    0.000000    0.000000
    3.400000    0.000000    0.000000    0.000000    0.000000    0.000000    0.000000
    3.500000    0.023675    0.028445    0.008703    0.000000   -0.000000   -0.002094
    3.600000    0.178970    0.194073    0.055906    0.000000   -0.000000   -0.010643
    3.700000    0.435130    0.623916    0.502143    0.000000   -0.000000   -0.063963
    3.800000    0.819783    1.300402    1.286896    0.000000   -0.000000   -0.169091
    3.900000    1.493746    1.726515    1.875222    0.000000   -0.000000   -0.094506
    4.000000    1.770768    2.377112    2.591103    0.000000   -0.000000   -0.232670
    4.100000    1.806865    2.510499    2.437937    0.000000   -0.000000   -0.146365
    4.200000    2.067378    3.392001    2.233000    0.000000   -0.000000    0.129400
    4.300000    2.017124    3.970344    1.785332    0.000000   -0.000000    0.362009
    4.400000    2.077562    4.023837    1.508652   -0.000000   -0.000000    0.360920
    4.500000    2.273129    4.047359    1.663131   -0.000000   -0.000000    0.459491
    4.600000    2.321422    3.319061    1.474966   -0.000000   -0.000000    0.231076
    4.700000    3.603850    3.198821    1.577124   -0.000000   -0.000000    0.541773
    4.800000    3.107855    3.758564    2.150732   -0.000000   -0.000000    0.301244
    4.900000    3.392221    4.432678    2.928036    0.000000   -0.000000    0.008748
    5.000000    3.060649    4.501667    2.919531   -0.000000   -0.000000    0.278281
    5.100000    3.458078    5.300258    3.316378   -0.000000   -0.000000    0.239087
    5.200000    3.277917    4.836545    2.609859    0.000000   -0.000000    0.385640
    5.300000    3.791190    5.270353    2.362660    0.000000   -0.000000    0.371251
    5.400000    3.894225    6.570778    2.846056   -0.000000   -0.000000    0.293203
    5.500000    4.290074    5.987526    2.943166   -0.000000   -0.000000    0.468068
    5.600000    4.336737    5.491794    3.188552   -0.000000   -0.000000    0.484142
    5.700000    4.745607    5.462129    2.978308   -0.000000   -0.000000    0.404578
    5.800000    5.195963    5.446772    3.072910   -0.000000   -0.000000    0.375167
    5.900000    5.434318    6.046870    3.762917   -0.000000   -0.000000    0.408935
    6.000000    5.631414    6.278801    3.652944   -0.000000   -0.000000    0.368385
    6.100000    5.341268    6.345638    3.222019   -0.000000   -0.000000    0.514300
    6.200000    6.088098    6.574687    3.330754   -0.000000   -0.000000    0.774588
    6.300000    6.075549    6.431213    3.440083   -0.000000   -0.000000    0.649537
    6.400000    5.362089    5.987858    3.259576   -0.000000   -0.000000    0.582066
    6.500000    5.395805    6.077447    3.351771   -0.000000   -0.000000    0.633034
    6.600000    5.188645    5.831545    3.308083   -0.000000   -0.000000    0.551036
    6.700000    5.364646    6.310891    3.580153   -0.000000   -0.000000    0.571873
    6.800000    5.432621    5.958846    3.738307   -0.000000   -0.000000    0.496314
    6.900000    5.227595    6.039840    3.117874   -0.000000   -0.000000    0.453430
    7.000000    5.137724    5.557659    2.932085   -0.000000   -0.000000    0.497690
    7.100000    5.622440    5.484997    3.030269   -0.000000   -0.000000    0.709240
    7.200000    5.188110    5.016350    2.891972   -0.000000   -0.000000    0.623991
    7.300000    4.972196    4.767834    3.013415   -0.000000   -0.000000    0.612137
    7.400000    4.813542    4.657619    2.934146   -0.000000   -0.000000    0.568375
    7.500000    4.769579    4.317876    3.292506   -0.000000   -0.000000    0.461073
    7.600000    4.753288    4.342892    3.700828   -0.000000   -0.000000    0.428752
    7.700000    4.810780    4.063707    3.710257   -0.000000   -0.000000    0.319942
    7.800000    4.713182    3.953960    3.458846   -0.000000   -0.000000    0.199763
    7.900000    4.555927    3.602840    3.418574   -0.000000   -0.000000    0.108261
    8.000000    4.511220    3.655447    3.381326   -0.000000   -0.000000    0.207648
    8.100000    3.941770    3.411707    3.391607    0.000000   -0.000000    0.087612
    8.200000    3.974512    3.362274    3.432375   -0.000000   -0.000000    0.103093
    8.300000    3.584168    3.288745    3.179484    0.000000   -0.000000    0.019776
    8.400000    3.417351    3.258480    3.822581    0.000000   -0.000000   -0.310075
    8.500000    3.377271    3.031277    3.547362    0.000000   -0.000000   -0.085541
    8.600000    3.233717    2.738454    3.130404    0.000000   -0.000000   -0.142407
    8.700000    3.044399    2.825179    3.108105    0.000000   -0.000000    0.005846
    8.800000    2.989188    3.186461    2.927250    0.000000   -0.000000   -0.036084
    8.900000    2.886376    3.161273    2.956545    0.000000   -0.000000   -0.043754
    9.000000    2.818156    3.306836    2.721608   -0.000000   -0.000000    0.097753
    9.100000    2.585345    3.027406    2.510400   -0.000000   -0.000000    0.043679
    9.200000    2.515597    2.658949    2.201893   -0.000000   -0.000000    0.042478
    9.300000    2.500369    3.007820    2.220644    0.000000   -0.000000   -0.000055
    9.400000    2.615687    3.061489    2.297603    0.000000   -0.000000   -0.174256
    9.500000    2.875215    2.827764    2.399527    0.000000   -0.000000   -0.164417
    9.600000    2.925688    2.827765    2.502372    0.000000   -0.000000   -0.218912
    9.700000    2.704223    2.475576    2.457983    0.000000   -0.000000   -0.232451
    9.800000    2.714465    2.536995    2.537360    0.000000   -0.000000   -0.239049
    9.900000    2.536957    2.390777    2.443635    0.000000   -0.000000   -0.238521
   10.000000    2.611388    2.513774    2.540044    0.000000   -0.000000   -0.244470
   10.100000    2.464749    2.504427    2.641807    0.000000   -0.000000   -0.237721
   10.200000    2.396849    2.400921    2.669772    0.000000   -0.000000   -0.198430
   10.300000    2.315116    2.257636    2.900258    0.000000   -0.000000   -0.145319
   10.400000    2.334086    2.248477    3.002649    0.000000   -0.000000   -0.240578
   10.500000    2.689131    2.376832    3.228896    0.000000   -0.000000   -0.088834
   10.600000    2.628845    2.470933    3.311591    0.000000   -0.000000   -0.190057
   10.700000    2.758368    2.749604    3.494084    0.000000   -0.000000   -0.289827
   10.800000    2.571021    3.568154    3.554494    0.000000   -0.000000   -0.278303
   10.900000    2.624061    2.962605    3.759702    0.000000   -0.000000   -0.552510
   11.000000    2.631600    2.075263    4.332412    0.000000   -0.000000   -0.500676
   11.100000    2.544140    2.192370    2.793670    0.000000   -0.000000   -0.132523
   11.200000    2.386086    1.699895    2.641003    0.000000   -0.000000   -0.065460
   11.300000    2.463958    1.611549    2.576205    0.000000   -0.000000   -0.027912
   11.400000    2.855535    1.558098    2.479149   -0.000000   -0.000000    0.092734
   11.500000    2.455251    1.350938    2.269437   -0.000000   -0.000000    0.178449
   11.600000    2.365514    1.388771    2.105685   -0.000000   -0.000000    0.231198
   11.700000    2.213374    1.291199    1.941869   -0.000000   -0.000000    0.169619
   11.800000    2.223339    1.242446    2.017069    0.000000   -0.000000    0.025401
   11.900000    1.969293    1.270024    1.911470    0.000000   -0.000000   -0.005483
   12.000000    2.008984    1.356998    1.893731   -0.000000   -0.000000    0.026184
   12.100000    1.947258    1.303824    1.822628   -0.000000   -0.000000    0.022262
   12.200000    1.811233    1.339478    1.740409    0.000000   -0.000000   -0.068102
   12.300000    1.724089    1.326245    1.753328    0.000000   -0.000000   -0.107320
   12.400000    1.734192    1.210411    1.736413    0.000000   -0.000000   -0.124083
   12.500000    1.672481    1.159535    1.717651   -0.000000   -0.000000    0.040014
   12.600000    1.683920    1.158773    1.743925    0.000000   -0.000000   -0.141955
   12.700000    1.641687    1.167542    1.676714    0.000000   -0.000000   -0.213568
   12.800000    1.819316    1.327092    1.867161    0.000000   -0.000000   -0.017051
   12.900000    1.573803    1.410539    1.720740    0.000000   -0.000000   -0.103904
   13.000000    1.684134    1.514339    1.658734    0.000000   -0.000000   -0.036217
   13.100000    1.753240    1.645615    1.911254   -0.000000   -0.000000    0.138973
   13.200000    1.866405    1.695492    2.139603   -0.000000   -0.000000    0.217426
   13.300000    2.062718    1.597194    2.115946   -0.000000   -0.000000    0.160666
   13.400000    2.075258    1.695841    2.141174   -0.000000   -0.000000    0.266558
   13.500000    2.432869    1.764016    2.196755   -0.000000   -0.000000    0.334184
   14.000000    2.007049    1.775435    1.633711    0.000000   -0.000000   -0.061807
   14.500000    2.284041    1.819499    1.856427    0.000000   -0.000000   -0.252515
   15.000000    1.938668    1.666944    1.763774   -0.000000   -0.000000    0.038635
   15.500000    1.487334    1.724794    1.796327    0.000000   -0.000000   -0.004462
   16.000000    1.417069    1.670165    1.782737    0.000000   -0.000000   -0.052600
   16.500000    1.580892    1.783126    1.933518    0.000000   -0.000000   -0.101426
   17.000000    1.506139    1.547342    1.852593    0.000000   -0.000000   -0.060709
   17.500000    1.592344    1.544954    1.660621    0.000000   -0.000000   -0.034867
   18.000000    1.568818    1.591434    1.593197    0.000000   -0.000000   -0.025515
   18.500000    1.535012    1.567383    1.625771   -0.000000   -0.000000    0.084823
   19.000000    1.443927    1.409583    1.464148   -0.000000   -0.000000    0.093769
   19.500000    1.474367    1.433797    1.543905    0.000000   -0.000000    0.023856
   20.000000    1.369773    1.362606    1.444591   -0.000000   -0.000000    0.064781
   20.500000    1.334703    1.460155    1.430013    0.000000   -0.000000   -0.020362
   21.000000    1.217571    1.317066    1.190674   -0.000000   -0.000000    0.050620
   21.500000    1.029569    1.136369    1.061076   -0.000000   -0.000000    0.063600
   22.000000    0.998736    1.056067    0.919712   -0.000000   -0.000000    0.048088
   22.500000    0.934513    0.943799    0.844095    0.000000   -0.000000    0.021825
   23.000000    0.883367    0.865597    0.863983   -0.000000   -0.000000    0.040063
   23.500000    0.832743    0.857610    0.836483    0.000000   -0.000000    0.008912
   24.000000    0.796696    0.800735    0.867758    0.000000   -0.000000   -0.016455
```

Every transition under 30 eV was moved up by the 0.836 eV that brings the gap to HSE06's, with its dipole kept, and ε₁ was found again. That takes the mean static permittivity from 4.29 to 3.97, with principal values from 3.57 to 4.26.

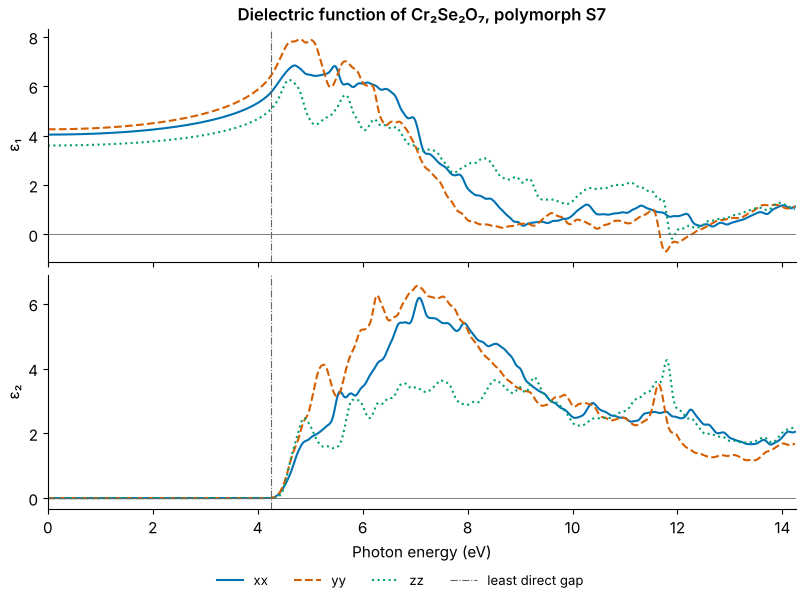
The real (top) and imaginary (bottom) diagonal parts of the dielectric tensor from independent transitions in r²SCAN+rVV10+U, moved up by 0.84 eV to HSE06's gap, smoothed by 0.05 eV.

The table gives the tensor that results, in the axes above, each value as a mean over 0.02 eV. The complex index is n + ik = √ε, the absorption coefficient is α = 4πk/λ, and the reflectance face on is |(√ε − 1)/(√ε + 1)|². In the table n, k and α are those of the mean of the tensor's diagonal, and R is the mean over its three principal polarisations.

| Energy (eV) | ε₁ xx | ε₁ yy | ε₁ zz | ε₁ xz | ε₂ xx | ε₂ yy | ε₂ zz | ε₂ xz | n | k | α (1/µm) | R (%) |
| --- | --- | --- | --- | --- | --- | --- | --- | --- | --- | --- | --- | --- |
| 0.0 | 4.04 | 4.26 | 3.60 | 0.12 | 0.00 | 0.00 | 0.00 | 0.00 | 1.991 | 0.000 | 0.00 | 11.0 |
| 0.5 | 4.05 | 4.27 | 3.61 | 0.12 | 0.00 | 0.00 | 0.00 | 0.00 | 1.994 | 0.000 | 0.00 | 11.0 |
| 1.0 | 4.09 | 4.31 | 3.64 | 0.12 | 0.00 | 0.00 | 0.00 | 0.00 | 2.003 | 0.000 | 0.00 | 11.1 |
| 1.5 | 4.15 | 4.39 | 3.69 | 0.12 | 0.00 | 0.00 | 0.00 | 0.00 | 2.019 | 0.000 | 0.00 | 11.4 |
| 2.0 | 4.24 | 4.50 | 3.76 | 0.13 | 0.00 | 0.00 | 0.00 | 0.00 | 2.042 | 0.000 | 0.00 | 11.7 |
| 2.5 | 4.38 | 4.66 | 3.87 | 0.14 | 0.00 | 0.00 | 0.00 | 0.00 | 2.075 | 0.000 | 0.00 | 12.2 |
| 3.0 | 4.57 | 4.90 | 4.03 | 0.15 | 0.00 | 0.00 | 0.00 | 0.00 | 2.121 | 0.000 | 0.00 | 12.9 |
| 3.3 | 4.73 | 5.09 | 4.16 | 0.16 | 0.00 | 0.00 | 0.00 | 0.00 | 2.158 | 0.000 | 0.00 | 13.4 |
| 3.4 | 4.79 | 5.17 | 4.21 | 0.16 | 0.00 | 0.00 | 0.00 | 0.00 | 2.173 | 0.000 | 0.00 | 13.6 |
| 3.5 | 4.85 | 5.26 | 4.26 | 0.16 | 0.00 | 0.00 | 0.00 | 0.00 | 2.189 | 0.000 | 0.00 | 13.9 |
| 3.6 | 4.93 | 5.35 | 4.33 | 0.17 | 0.00 | 0.00 | 0.00 | 0.00 | 2.206 | 0.000 | 0.00 | 14.1 |
| 3.7 | 5.01 | 5.45 | 4.40 | 0.17 | 0.00 | 0.00 | 0.00 | 0.00 | 2.225 | 0.000 | 0.00 | 14.4 |
| 3.8 | 5.10 | 5.57 | 4.48 | 0.17 | 0.00 | 0.00 | 0.00 | 0.00 | 2.247 | 0.000 | 0.00 | 14.7 |
| 3.9 | 5.20 | 5.70 | 4.57 | 0.18 | 0.00 | 0.00 | 0.00 | 0.00 | 2.271 | 0.000 | 0.00 | 15.0 |
| 4.0 | 5.32 | 5.86 | 4.67 | 0.18 | 0.00 | 0.00 | 0.00 | 0.00 | 2.298 | 0.000 | 0.00 | 15.4 |
| 4.1 | 5.46 | 6.04 | 4.80 | 0.19 | 0.00 | 0.00 | 0.00 | 0.00 | 2.331 | 0.000 | 0.00 | 15.9 |
| 4.2 | 5.63 | 6.26 | 4.96 | 0.19 | 0.00 | 0.00 | 0.00 | 0.00 | 2.370 | 0.000 | 0.00 | 16.5 |
| 4.3 | 5.86 | 6.57 | 5.17 | 0.19 | 0.01 | 0.01 | 0.00 | 0.00 | 2.422 | 0.002 | 0.07 | 17.2 |
| 4.4 | 6.17 | 7.00 | 5.48 | 0.18 | 0.11 | 0.08 | 0.03 | -0.01 | 2.493 | 0.015 | 0.65 | 18.2 |
| 4.5 | 6.47 | 7.43 | 6.02 | 0.15 | 0.34 | 0.40 | 0.26 | -0.04 | 2.578 | 0.065 | 2.97 | 19.4 |
| 4.6 | 6.72 | 7.84 | 6.33 | 0.17 | 0.65 | 1.00 | 1.06 | -0.16 | 2.645 | 0.171 | 7.95 | 20.5 |
| 4.7 | 6.95 | 7.79 | 6.16 | 0.32 | 1.06 | 1.43 | 1.62 | -0.13 | 2.651 | 0.258 | 12.31 | 20.8 |
| 4.8 | 6.76 | 7.99 | 5.95 | 0.31 | 1.47 | 1.79 | 2.12 | -0.19 | 2.648 | 0.338 | 16.46 | 21.1 |
| 4.9 | 6.47 | 7.66 | 5.03 | 0.52 | 1.77 | 2.48 | 2.52 | -0.19 | 2.565 | 0.440 | 21.85 | 20.5 |
| 5.0 | 6.60 | 8.12 | 4.70 | 0.74 | 1.82 | 2.70 | 2.28 | -0.01 | 2.582 | 0.439 | 22.24 | 20.5 |
| 5.1 | 6.44 | 7.91 | 4.45 | 0.69 | 1.93 | 3.48 | 1.83 | 0.27 | 2.548 | 0.473 | 24.48 | 20.0 |
| 5.2 | 6.47 | 6.99 | 4.53 | 0.51 | 2.06 | 4.05 | 1.57 | 0.34 | 2.502 | 0.512 | 27.01 | 19.8 |
| 5.3 | 6.54 | 6.27 | 4.78 | 0.43 | 2.25 | 4.24 | 1.64 | 0.42 | 2.482 | 0.546 | 29.35 | 20.0 |
| 5.4 | 6.55 | 5.85 | 4.78 | 0.21 | 2.32 | 3.56 | 1.52 | 0.38 | 2.446 | 0.504 | 27.59 | 19.3 |
| 5.5 | 6.94 | 6.34 | 5.05 | 0.40 | 3.12 | 3.08 | 1.64 | 0.41 | 2.526 | 0.517 | 28.83 | 20.3 |
| 5.6 | 5.94 | 7.07 | 5.62 | 0.07 | 3.28 | 3.34 | 1.72 | 0.43 | 2.551 | 0.544 | 30.90 | 20.9 |
| 5.7 | 6.27 | 7.14 | 5.79 | 0.16 | 2.98 | 4.12 | 2.41 | 0.02 | 2.602 | 0.609 | 35.20 | 21.9 |
| 5.8 | 5.91 | 6.84 | 4.95 | 0.47 | 3.27 | 4.56 | 3.20 | 0.16 | 2.535 | 0.725 | 42.60 | 22.0 |
| 5.9 | 6.22 | 6.77 | 4.76 | 0.35 | 3.16 | 4.89 | 2.98 | 0.30 | 2.538 | 0.724 | 43.32 | 22.0 |
| 6.0 | 6.03 | 5.93 | 4.16 | 0.35 | 3.52 | 5.26 | 2.87 | 0.42 | 2.449 | 0.793 | 48.21 | 21.6 |
| 6.1 | 6.20 | 5.95 | 4.23 | 0.26 | 3.68 | 5.28 | 2.37 | 0.36 | 2.460 | 0.768 | 47.48 | 21.4 |
| 6.2 | 5.99 | 6.33 | 4.73 | 0.26 | 3.92 | 5.62 | 2.48 | 0.43 | 2.514 | 0.797 | 50.09 | 22.3 |
| 6.3 | 5.94 | 4.74 | 4.46 | 0.33 | 4.39 | 6.32 | 3.15 | 0.54 | 2.438 | 0.947 | 60.46 | 23.3 |
| 6.4 | 5.90 | 4.53 | 4.57 | 0.23 | 4.29 | 6.19 | 2.88 | 0.52 | 2.418 | 0.920 | 59.70 | 22.9 |
| 6.5 | 5.87 | 4.54 | 4.28 | 0.04 | 4.83 | 5.29 | 3.16 | 0.56 | 2.397 | 0.923 | 60.82 | 22.6 |
| 6.6 | 5.76 | 4.44 | 4.29 | 0.16 | 5.05 | 5.67 | 3.08 | 0.36 | 2.398 | 0.960 | 64.21 | 23.0 |
| 6.7 | 5.18 | 4.71 | 4.20 | 0.17 | 5.57 | 5.68 | 3.55 | 0.48 | 2.399 | 1.028 | 69.82 | 23.7 |
| 6.8 | 5.06 | 4.33 | 3.97 | 0.21 | 5.50 | 5.96 | 3.61 | 0.33 | 2.363 | 1.063 | 73.25 | 23.8 |
| 6.9 | 4.68 | 3.98 | 3.62 | 0.35 | 5.37 | 6.57 | 3.46 | 0.43 | 2.309 | 1.112 | 77.78 | 23.9 |
| 7.0 | 4.81 | 3.81 | 3.57 | 0.37 | 6.00 | 6.66 | 3.61 | 0.70 | 2.328 | 1.165 | 82.63 | 24.8 |
| 7.1 | 3.71 | 3.15 | 3.44 | 0.01 | 6.31 | 6.48 | 3.27 | 0.81 | 2.213 | 1.209 | 87.03 | 24.6 |
| 7.2 | 3.10 | 2.54 | 3.36 | -0.08 | 5.60 | 6.27 | 3.22 | 0.75 | 2.105 | 1.196 | 87.27 | 23.8 |
| 7.3 | 3.18 | 2.46 | 3.47 | -0.13 | 5.64 | 6.29 | 3.39 | 0.67 | 2.119 | 1.205 | 89.15 | 24.2 |
| 7.4 | 2.94 | 2.18 | 3.27 | -0.17 | 5.70 | 6.22 | 3.58 | 0.68 | 2.082 | 1.241 | 93.05 | 24.5 |
| 7.5 | 2.71 | 1.98 | 2.95 | -0.16 | 5.44 | 6.20 | 3.80 | 0.45 | 2.036 | 1.264 | 96.09 | 24.6 |
| 7.6 | 2.68 | 1.46 | 2.95 | -0.19 | 5.36 | 6.05 | 3.47 | 0.43 | 1.982 | 1.251 | 96.36 | 24.3 |
| 7.7 | 2.32 | 1.36 | 2.36 | -0.18 | 5.25 | 5.80 | 3.29 | 0.49 | 1.898 | 1.259 | 98.28 | 23.8 |
| 7.8 | 2.38 | 0.84 | 2.52 | -0.11 | 5.02 | 5.62 | 2.98 | 0.45 | 1.849 | 1.228 | 97.04 | 23.2 |
| 7.9 | 2.43 | 0.92 | 2.77 | -0.06 | 5.43 | 5.41 | 2.86 | 0.61 | 1.877 | 1.217 | 97.44 | 23.2 |
| 8.0 | 1.76 | 0.50 | 2.81 | -0.31 | 5.25 | 5.20 | 2.81 | 0.68 | 1.792 | 1.234 | 100.04 | 23.6 |
| 8.1 | 1.66 | 0.53 | 2.93 | -0.32 | 5.14 | 4.93 | 3.03 | 0.61 | 1.788 | 1.221 | 100.25 | 23.5 |
| 8.2 | 1.58 | 0.40 | 2.91 | -0.43 | 4.79 | 4.69 | 2.88 | 0.58 | 1.741 | 1.184 | 98.38 | 22.9 |
| 8.3 | 1.47 | 0.41 | 3.12 | -0.53 | 4.86 | 4.46 | 3.18 | 0.48 | 1.754 | 1.188 | 99.91 | 23.3 |
| 8.4 | 1.49 | 0.42 | 3.07 | -0.51 | 4.55 | 4.24 | 3.36 | 0.38 | 1.737 | 1.165 | 99.22 | 22.8 |
| 8.5 | 1.30 | 0.29 | 2.75 | -0.64 | 4.69 | 4.03 | 3.60 | 0.39 | 1.703 | 1.206 | 103.86 | 23.5 |
| 8.6 | 1.04 | 0.26 | 2.34 | -0.65 | 4.68 | 3.98 | 3.58 | 0.24 | 1.654 | 1.234 | 107.54 | 23.7 |
| 8.7 | 0.94 | 0.28 | 2.29 | -0.53 | 4.72 | 3.78 | 3.55 | 0.12 | 1.636 | 1.229 | 108.34 | 23.5 |
| 8.8 | 0.79 | 0.37 | 2.30 | -0.46 | 4.40 | 3.61 | 3.26 | 0.18 | 1.593 | 1.178 | 105.11 | 22.3 |
| 8.9 | 0.40 | 0.38 | 2.38 | -0.59 | 4.09 | 3.44 | 3.09 | 0.19 | 1.541 | 1.150 | 103.70 | 22.1 |
| 9.0 | 0.49 | 0.44 | 2.16 | -0.55 | 4.23 | 3.42 | 3.57 | 0.13 | 1.566 | 1.194 | 108.92 | 22.7 |
| 9.1 | 0.38 | 0.46 | 2.12 | -0.59 | 3.55 | 3.31 | 3.15 | 0.04 | 1.494 | 1.116 | 102.95 | 21.2 |
| 9.2 | 0.41 | 0.42 | 2.38 | -0.63 | 3.49 | 3.31 | 3.60 | -0.23 | 1.532 | 1.131 | 105.49 | 21.8 |
| 9.3 | 0.49 | 0.37 | 1.63 | -0.28 | 3.39 | 2.92 | 3.79 | -0.21 | 1.466 | 1.148 | 108.21 | 21.4 |
| 9.4 | 0.53 | 0.51 | 1.34 | -0.29 | 3.28 | 2.84 | 3.38 | -0.11 | 1.424 | 1.113 | 105.99 | 20.3 |
| 9.5 | 0.44 | 0.72 | 1.43 | -0.21 | 3.29 | 2.95 | 3.17 | -0.03 | 1.435 | 1.094 | 105.30 | 19.8 |
| 9.6 | 0.60 | 1.02 | 1.43 | -0.28 | 2.94 | 3.04 | 2.98 | -0.03 | 1.444 | 1.035 | 100.67 | 18.3 |
| 9.7 | 0.55 | 0.78 | 1.44 | -0.24 | 2.90 | 3.13 | 3.03 | -0.09 | 1.429 | 1.056 | 103.85 | 18.9 |
| 9.8 | 0.68 | 0.80 | 1.30 | -0.18 | 2.73 | 3.13 | 2.76 | 0.06 | 1.404 | 1.022 | 101.50 | 17.9 |
| 9.9 | 0.60 | 0.39 | 1.20 | -0.28 | 2.62 | 3.10 | 2.55 | 0.02 | 1.339 | 1.030 | 103.35 | 18.3 |
| 10.0 | 0.75 | 0.38 | 1.29 | -0.34 | 2.46 | 2.80 | 2.28 | 0.07 | 1.313 | 0.958 | 97.09 | 16.7 |
| 10.1 | 0.97 | 0.66 | 1.56 | -0.42 | 2.51 | 2.97 | 2.27 | 0.03 | 1.388 | 0.930 | 95.17 | 16.0 |
| 10.2 | 1.12 | 0.61 | 1.77 | -0.46 | 2.51 | 2.87 | 2.21 | -0.11 | 1.406 | 0.900 | 93.08 | 15.5 |
| 10.3 | 1.30 | 0.42 | 1.90 | -0.34 | 2.89 | 2.89 | 2.38 | -0.19 | 1.446 | 0.940 | 98.17 | 16.5 |
| 10.4 | 0.94 | 0.32 | 1.88 | -0.34 | 3.03 | 2.97 | 2.50 | -0.18 | 1.426 | 0.993 | 104.68 | 17.8 |
| 10.5 | 0.80 | 0.21 | 1.86 | -0.33 | 2.73 | 2.54 | 2.44 | -0.18 | 1.360 | 0.945 | 100.58 | 17.0 |
| 10.6 | 0.84 | 0.42 | 1.89 | -0.25 | 2.66 | 2.49 | 2.48 | -0.25 | 1.378 | 0.922 | 99.06 | 16.1 |
| 10.7 | 0.78 | 0.42 | 1.89 | -0.21 | 2.55 | 2.35 | 2.42 | -0.24 | 1.356 | 0.900 | 97.61 | 15.6 |
| 10.8 | 0.88 | 0.56 | 1.97 | -0.17 | 2.59 | 2.43 | 2.63 | -0.31 | 1.401 | 0.909 | 99.52 | 15.7 |
| 10.9 | 0.87 | 0.56 | 1.99 | -0.12 | 2.46 | 2.47 | 2.69 | -0.22 | 1.401 | 0.906 | 100.13 | 15.7 |
| 11.0 | 0.88 | 0.44 | 2.00 | -0.11 | 2.55 | 2.46 | 2.64 | -0.20 | 1.394 | 0.915 | 101.96 | 16.0 |
| 11.1 | 0.93 | 0.40 | 2.11 | -0.08 | 2.32 | 2.34 | 2.80 | -0.20 | 1.393 | 0.891 | 100.30 | 15.6 |
| 11.2 | 1.01 | 0.58 | 1.92 | -0.16 | 2.45 | 2.24 | 3.12 | -0.24 | 1.417 | 0.918 | 104.15 | 15.7 |
| 11.3 | 1.28 | 0.76 | 1.97 | -0.05 | 2.45 | 2.31 | 3.09 | -0.13 | 1.462 | 0.895 | 102.52 | 15.1 |
| 11.4 | 1.05 | 0.81 | 1.78 | -0.15 | 2.59 | 2.36 | 3.25 | -0.20 | 1.450 | 0.943 | 109.01 | 16.1 |
| 11.5 | 1.00 | 0.97 | 1.77 | -0.20 | 2.59 | 2.51 | 3.21 | -0.19 | 1.464 | 0.947 | 110.36 | 16.2 |
| 11.6 | 0.89 | 0.82 | 1.48 | -0.11 | 2.66 | 3.71 | 3.82 | -0.31 | 1.519 | 1.117 | 131.36 | 20.0 |
| 11.7 | 0.91 | -0.63 | 1.54 | -0.26 | 2.63 | 3.37 | 3.37 | -0.32 | 1.376 | 1.135 | 134.55 | 21.8 |
| 11.8 | 0.78 | -0.69 | 0.81 | 0.27 | 2.77 | 2.26 | 4.80 | -0.82 | 1.339 | 1.223 | 146.24 | 24.5 |
| 11.9 | 0.78 | -0.22 | -0.40 | 0.41 | 2.45 | 1.90 | 2.97 | -0.14 | 1.116 | 1.092 | 131.73 | 22.1 |
| 12.0 | 0.68 | -0.46 | 0.18 | 0.30 | 2.51 | 1.93 | 2.74 | -0.07 | 1.125 | 1.065 | 129.54 | 21.7 |
| 12.1 | 0.77 | -0.23 | 0.22 | 0.28 | 2.47 | 1.68 | 2.75 | -0.09 | 1.134 | 1.016 | 124.54 | 20.0 |
| 12.2 | 0.94 | -0.03 | 0.41 | 0.28 | 2.63 | 1.52 | 2.36 | 0.05 | 1.152 | 0.942 | 116.54 | 17.8 |
| 12.3 | 0.33 | 0.00 | 0.14 | 0.13 | 2.71 | 1.41 | 2.46 | 0.26 | 1.085 | 1.010 | 125.91 | 19.6 |
| 12.4 | 0.36 | 0.21 | 0.26 | 0.07 | 2.49 | 1.41 | 2.21 | 0.19 | 1.080 | 0.944 | 118.60 | 17.3 |
| 12.5 | 0.39 | 0.26 | 0.39 | -0.08 | 2.22 | 1.31 | 1.97 | 0.21 | 1.053 | 0.871 | 110.36 | 15.4 |
| 12.6 | 0.38 | 0.36 | 0.60 | -0.15 | 2.37 | 1.27 | 2.03 | 0.04 | 1.093 | 0.865 | 110.48 | 14.8 |
| 12.7 | 0.29 | 0.50 | 0.55 | -0.09 | 2.04 | 1.26 | 1.93 | -0.01 | 1.059 | 0.822 | 105.85 | 13.8 |
| 12.8 | 0.49 | 0.60 | 0.64 | -0.07 | 1.98 | 1.32 | 1.88 | 0.06 | 1.095 | 0.788 | 102.26 | 12.5 |
| 12.9 | 0.40 | 0.57 | 0.62 | -0.09 | 2.10 | 1.31 | 1.90 | 0.04 | 1.091 | 0.812 | 106.17 | 13.2 |
| 13.0 | 0.46 | 0.69 | 0.74 | -0.14 | 1.83 | 1.30 | 1.72 | -0.04 | 1.087 | 0.743 | 97.85 | 11.5 |
| 13.1 | 0.47 | 0.66 | 0.75 | -0.07 | 1.82 | 1.33 | 1.83 | -0.12 | 1.096 | 0.757 | 100.57 | 11.8 |
| 13.2 | 0.59 | 0.66 | 0.89 | -0.02 | 1.79 | 1.28 | 1.74 | -0.13 | 1.110 | 0.721 | 96.53 | 10.7 |
| 13.3 | 0.64 | 0.79 | 0.92 | 0.05 | 1.64 | 1.15 | 1.70 | -0.03 | 1.112 | 0.673 | 90.76 | 9.5 |
| 13.4 | 0.75 | 0.87 | 1.00 | -0.11 | 1.67 | 1.20 | 1.71 | -0.08 | 1.148 | 0.665 | 90.38 | 9.2 |
| 13.5 | 0.85 | 1.04 | 1.03 | 0.02 | 1.67 | 1.16 | 1.78 | -0.22 | 1.182 | 0.651 | 89.07 | 8.8 |
| 13.6 | 0.91 | 1.16 | 1.06 | 0.16 | 1.79 | 1.27 | 1.90 | -0.06 | 1.225 | 0.675 | 93.00 | 9.4 |
| 13.7 | 0.72 | 1.13 | 0.95 | 0.05 | 1.85 | 1.47 | 1.94 | -0.08 | 1.209 | 0.725 | 100.70 | 10.6 |
| 13.8 | 1.01 | 1.19 | 1.08 | 0.18 | 1.64 | 1.50 | 1.69 | -0.08 | 1.233 | 0.654 | 91.42 | 9.0 |
| 13.9 | 1.04 | 1.22 | 1.31 | 0.26 | 1.71 | 1.59 | 1.89 | 0.07 | 1.282 | 0.675 | 95.08 | 9.6 |
| 14.0 | 1.17 | 1.12 | 1.33 | 0.16 | 1.89 | 1.72 | 2.06 | 0.25 | 1.313 | 0.720 | 102.17 | 10.5 |
| 14.1 | 1.08 | 1.03 | 1.16 | 0.01 | 2.14 | 1.65 | 2.11 | 0.19 | 1.292 | 0.761 | 108.72 | 11.3 |
| 14.2 | 1.09 | 1.10 | 1.08 | 0.06 | 1.95 | 1.64 | 2.20 | 0.23 | 1.286 | 0.751 | 108.04 | 11.1 |
| 14.5 | 0.66 | 0.91 | 0.72 | -0.16 | 1.98 | 1.58 | 2.02 | 0.17 | 1.177 | 0.790 | 116.08 | 12.2 |
| 15.0 | 0.84 | 1.21 | 0.97 | -0.21 | 2.05 | 1.93 | 1.70 | -0.18 | 1.256 | 0.754 | 114.63 | 11.3 |
| 15.5 | 0.28 | 0.65 | 0.86 | 0.08 | 2.29 | 1.56 | 1.74 | -0.04 | 1.130 | 0.826 | 129.69 | 13.4 |
| 16.0 | 0.27 | 0.80 | 0.99 | 0.00 | 1.72 | 1.66 | 1.76 | 0.06 | 1.125 | 0.761 | 123.40 | 12.1 |
| 16.5 | 0.37 | 0.75 | 0.80 | -0.04 | 1.48 | 1.67 | 1.90 | -0.02 | 1.105 | 0.762 | 127.39 | 12.1 |
| 17.0 | 0.51 | 0.64 | 0.75 | -0.06 | 1.41 | 1.67 | 1.69 | -0.03 | 1.081 | 0.734 | 126.41 | 11.3 |
| 17.5 | 0.51 | 0.39 | 0.58 | 0.08 | 1.49 | 1.79 | 1.87 | -0.11 | 1.067 | 0.803 | 142.40 | 13.2 |
| 18.0 | 0.62 | 0.59 | 0.36 | 0.07 | 1.50 | 1.52 | 1.69 | -0.06 | 1.044 | 0.752 | 137.15 | 12.0 |
| 18.5 | 0.54 | 0.60 | 0.43 | 0.10 | 1.67 | 1.59 | 1.66 | -0.06 | 1.058 | 0.774 | 145.11 | 12.5 |
| 19.0 | 0.41 | 0.49 | 0.44 | 0.09 | 1.51 | 1.56 | 1.58 | 0.03 | 1.015 | 0.765 | 147.29 | 12.7 |
| 19.5 | 0.32 | 0.34 | 0.40 | 0.02 | 1.59 | 1.56 | 1.58 | 0.05 | 0.992 | 0.794 | 156.93 | 13.7 |
| 20.0 | 0.20 | 0.31 | 0.32 | -0.04 | 1.49 | 1.35 | 1.47 | 0.07 | 0.932 | 0.770 | 156.08 | 13.8 |
| 20.5 | 0.21 | 0.30 | 0.24 | 0.00 | 1.39 | 1.34 | 1.52 | 0.01 | 0.918 | 0.770 | 159.96 | 14.0 |
| 21.0 | 0.17 | 0.36 | 0.15 | -0.01 | 1.32 | 1.38 | 1.37 | -0.01 | 0.895 | 0.758 | 161.43 | 14.2 |
| 21.5 | 0.13 | 0.19 | 0.18 | 0.02 | 1.21 | 1.29 | 1.36 | -0.01 | 0.855 | 0.752 | 163.88 | 14.7 |
| 22.0 | 0.04 | 0.09 | -0.01 | 0.01 | 1.18 | 1.29 | 1.11 | 0.06 | 0.786 | 0.760 | 169.53 | 16.6 |
| 22.5 | 0.05 | 0.03 | 0.05 | -0.04 | 1.04 | 1.14 | 1.00 | 0.05 | 0.743 | 0.714 | 162.75 | 16.2 |
| 23.0 | 0.10 | 0.03 | 0.13 | -0.05 | 0.97 | 0.99 | 0.85 | 0.02 | 0.718 | 0.653 | 152.34 | 15.0 |
| 23.5 | 0.06 | 0.04 | 0.19 | -0.03 | 0.94 | 0.92 | 0.85 | 0.02 | 0.707 | 0.638 | 151.90 | 14.8 |
| 24.0 | 0.09 | 0.08 | 0.21 | -0.07 | 0.86 | 0.85 | 0.84 | 0.00 | 0.703 | 0.604 | 146.84 | 14.0 |
| 24.5 | 0.10 | 0.11 | 0.26 | -0.06 | 0.77 | 0.82 | 0.83 | -0.02 | 0.700 | 0.579 | 143.73 | 13.4 |
| 25.0 | 0.11 | 0.06 | 0.21 | -0.04 | 0.76 | 0.77 | 0.86 | -0.03 | 0.683 | 0.581 | 147.29 | 14.1 |

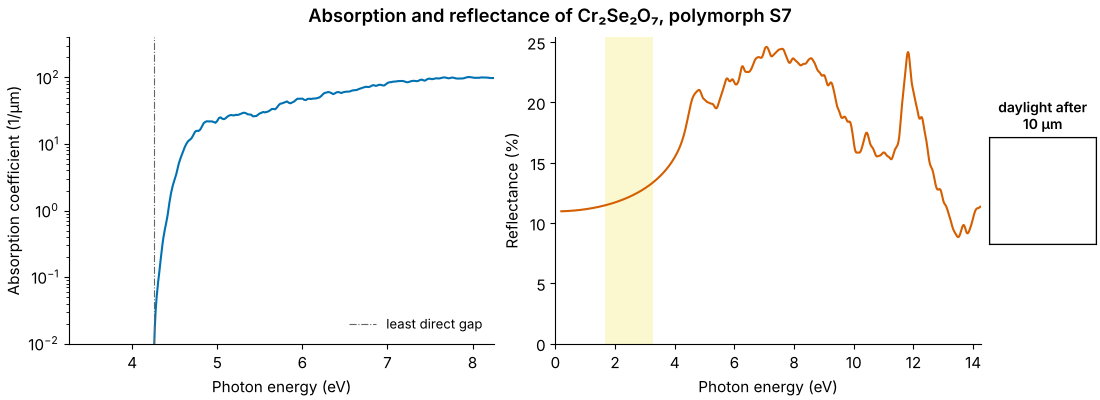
The absorption coefficient of the mean permittivity (left), and the reflectance face on as a mean over polarisations, smoothed by 0.05 eV (middle), moved up by 0.84 eV to HSE06's gap. Yellow marks the visible range. The square is the colour of daylight after 10 µm of the crystal, with no loss to reflection.

Daylight that has passed 10 µm of the crystal has the CIELAB coordinates L* 100, a* 0, b* 0, which is colourless. With no shift it has L* 100, a* 0, b* 0, which is colourless. Daylight and the eye are the CIE's standards, D65 and the observer of 1931. Excitons, which are left out, absorb below the gap, and so could colour it.

These are the most prominent peaks of the mean ε₂ between bands below 14 eV, after smoothing by 0.1 eV. The shares are those of the transitions within 0.25 eV of each, by the shells on which they start and end.

| Energy (eV) | ε₂ | Largest shares |
| --- | --- | --- |
| 7.06 | 5.25 | O p → Cr d 41%, O p → Se p 14% and O p → O p 14% |
| 11.68 | 3.15 | O p → Cr d 23%, O p → O p 16% and O p → Se p 15% |

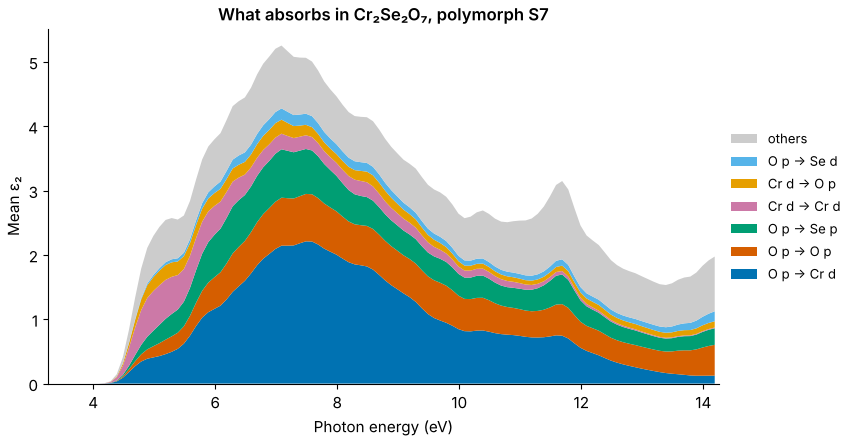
The mean ε₂, moved up by 0.84 eV to HSE06's gap, smoothed by 0.1 eV and split by the shells on which its transitions start and end. The shares are those at the coarser mesh's points, by the states' weights in the atoms' spheres.

#### Energy loss and films

A fast electron loses energy in proportion to −Im(1/ε), which peaks at a plasmon, where ε₁ passes through zero. A peak at which ε₁ stays far from zero comes from transitions between bands, and the main plasmon can lie above the range shown. Local fields, which are left out, move such peaks, and transitions above 30 eV count here only by their static part. The curve is highest near the end of its range, and isn't reliable there, since local fields can damp such a rise strongly and the calculated bands are running out.

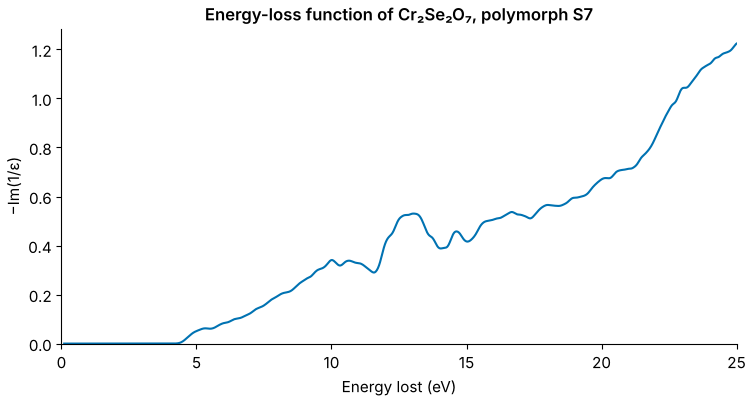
The loss function of the mean permittivity, as fast electrons would see it at small angles, moved up by 0.84 eV to HSE06's gap, smoothed by 0.1 eV.

| Peak (eV) | −Im(1/ε) | ε₁ there | ε₂ there |
| --- | --- | --- | --- |
| 13.04 | 0.53 | 0.66 | 1.64 |

A free-standing film of thickness d passes the share |(1 − r²) e^(iδ) / (1 − r² e^(2iδ))|² of the light, with r = (√ε − 1)/(√ε + 1) and δ = 2π √ε d/λ. The table gives it in %, for the mean permittivity.

| Wavelength (nm) | 50 nm | 200 nm | 1000 nm |
| --- | --- | --- | --- |
| 193 | 3.3 | 0.0 | 0.0 |
| 248 | 24.0 | 0.8 | 0.0 |
| 355 | 60.5 | 57.5 | 64.8 |
| 405 | 59.4 | 93.6 | 59.3 |
| 486 | 62.3 | 71.6 | 61.7 |
| 589 | 67.6 | 65.0 | 98.7 |
| 656 | 71.0 | 78.0 | 82.1 |
| 1064 | 84.9 | 78.3 | 80.4 |
| 1550 | 92.0 | 64.1 | 65.5 |
| 2500 | 96.7 | 71.7 | 66.3 |

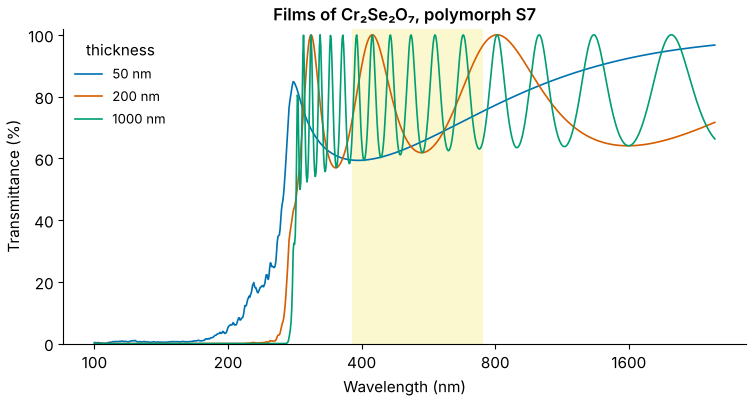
The transmittance of free-standing films of fine grains, with their interference fringes, moved up by 0.84 eV to HSE06's gap. Yellow marks the visible range.

#### Refractive index

Under the gap the principal indices are the roots of the tensor's eigenvalues, and the birefringence is the greatest less the least. The lattice's part, which lowers the index in the infrared, is left out.

| Wavelength (nm) | Least | Middle | Greatest | Mean | Birefringence |
| --- | --- | --- | --- | --- | --- |
| 355 | 2.054 | 2.211 | 2.291 | 2.185 | 0.237 |
| 405 | 2.003 | 2.154 | 2.222 | 2.126 | 0.218 |
| 486 | 1.962 | 2.105 | 2.164 | 2.077 | 0.202 |
| 589 | 1.936 | 2.074 | 2.128 | 2.046 | 0.192 |
| 656 | 1.926 | 2.062 | 2.114 | 2.034 | 0.188 |
| 1064 | 1.903 | 2.034 | 2.082 | 2.006 | 0.179 |
| 1550 | 1.896 | 2.025 | 2.072 | 1.997 | 0.176 |
| 2500 | 1.892 | 2.020 | 2.066 | 1.993 | 0.174 |
| 5000 | 1.890 | 2.018 | 2.064 | 1.991 | 0.174 |

The Abbe number is (n₅₈₉ − 1)/(n₄₈₆ − n₆₅₆) = 1.0462/0.04268 = 25. Infrared phonons and excitons, which are missing, would both lower it.

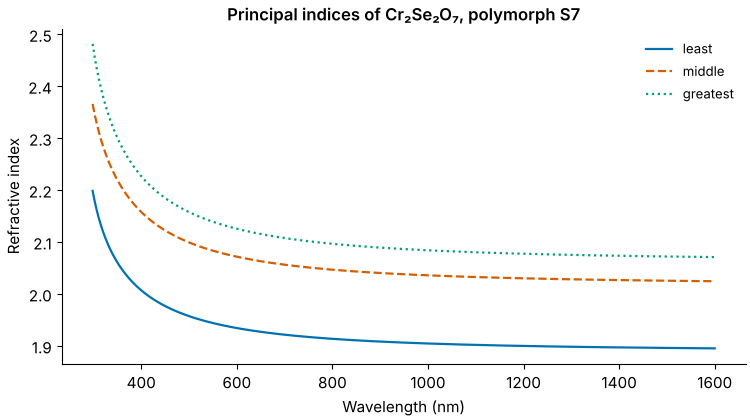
The three principal refractive indices where the crystal doesn't absorb by direct transitions, moved up by 0.84 eV to HSE06's gap. The lattice's part is left out.

Up to 3.19 eV the mean permittivity fits Sellmeier's form n² = 2.2246 + 1.7411 λ²/(λ² − 0.04009), with λ in µm, and misses by 3.3e-04 as a root mean square. From it come the group index, n − λ dn/dλ, and the dispersion of the group velocity, λ³/(2πc²) d²n/dλ². The lattice's part, which turns the dispersion negative in the infrared, is left out.

| Wavelength (nm) | Index | Group index | Dispersion (fs²/mm) |
| --- | --- | --- | --- |
| 405 | 2.128 | 2.478 | 1037 |
| 486 | 2.079 | 2.285 | 660 |
| 589 | 2.048 | 2.173 | 453 |
| 656 | 2.036 | 2.133 | 379 |
| 1064 | 2.007 | 2.040 | 195 |
| 1550 | 1.999 | 2.014 | 126 |
| 2500 | 1.994 | 2.000 | 76 |

#### Error bars

Each value was found again from the coarser mesh's spectrum, and with the gap raised by its own error bar. Its error bar is the root of the sum of the two changes' squares. That covers the sampling of the Brillouin zone alone. The last column has each value with r²SCAN+rVV10+U's own gap, and so shows how much it hangs on the functional. Neither covers excitons, local fields or the lattice's motion.

|  | Finer mesh | Coarser mesh | Gap raised by its error bar | ± | With no shift |
| --- | --- | --- | --- | --- | --- |
| Mean electronic permittivity after the shift | 3.965 | 3.967 | 3.962 | 0.004 | 4.288 |
| Least principal permittivity | 3.570 | 3.577 | 3.567 | 0.008 | 3.832 |
| Greatest principal permittivity | 4.256 | 4.254 | 4.252 | 0.004 | 4.629 |
| Mean index at 589 nm | 2.0462 | 2.0468 | 2.0450 | 0.0013 | 2.1544 |
| Birefringence at 589 nm without local fields | 0.1920 | 0.1893 | 0.1917 | 0.0027 | 0.2226 |
| Abbe number | 24.5 | 24.5 | 24.6 | 0.1 | 16.4 |
| Energy at which absorption first reaches 1 per µm (eV) | 4.424 | 4.417 | 4.434 | 0.012 | 3.599 |
| Absorption 0.5 eV above the least direct gap (1/µm) | 15.75 | 15.92 | 15.72 | 0.18 | 12.97 |
| Absorption 1 eV above the least direct gap (1/µm) | 27.76 | 27.45 | 27.82 | 0.32 | 23.13 |
| Reflectance at 589 nm (%) | 11.79 | 11.80 | 11.78 | 0.02 | 13.39 |

The error bar of HSE06's gaps is the 0.0107 eV between its two meshes, and covers the mesh alone.

#### Limits

The run with spin–orbit coupling gave no result, because the electrons didn't settle.

The least gap is 0.46 eV under the least direct one, and absorption between the two, which needs a phonon, a turned spin or both, is left out.

The shift rests on HSE06. Another hybrid can give another gap, which the error bars don't cover.

Local fields differ between the axes, so they can change the birefringence by far more than its error bar here. A self-consistent response to a field includes them, and this spectrum doesn't.

Transitions within an open shell (d–d or f–f), which are weak but can set a crystal's colour, aren't described by independent electrons. Nor are the multiplets and the pull of a hole left in such a shell, so an edge that starts on one is rough.



Further known sources of error: the limited number of empty bands.

## Carrier masses of Cr2Se2O7 (S7)

The bands are VASP's, in r²SCAN, with a Hubbard U where the polymorph has one.

The values are those of state S7, which stands for the polymorph.

### The bands

The cell, in Å, is the one relaxed in r²SCAN+rVV10, with 22 atoms. Tensors below are in its Cartesian frame, directions in square brackets are the nearest short multiples of its vectors, within 8°, and k-points are fractions of its reciprocal vectors.

```
   -1.0950     0.0000     3.7688
    6.8570    -5.4766     0.0031
    6.8570     5.4766     0.0031
```

The density was found in r²SCAN+U without spin–orbit coupling, in VASP, with plane waves to 500 eV on a 7×3×3 mesh. rVV10, which serves the forces, is left out. U − J is 2.2 eV on Cr d, as fixed by matching HSE06's moment in this compound. The moments were started parallel, as in the lowest of the calculated orders that fit this cell, and the cell ended with 12.0 μB. That state is kept at every temperature. That parts the two spins' edges by 594 meV for holes and 67 meV for electrons. Once heat disorders the moments both spins would count alike, which can double a band's effective density of states and add up to (k/e) ln 2 to the size of its Seebeck coefficient.

VASP printed these iterations, with the energy, its change and the residuals:

```
       N       E                     dE             d eps       ncg     rms          rms(c)
DAV:   1     0.355499419811E+04    0.35550E+04   -0.72254E+04 10912   0.175E+03
DAV:   2     0.468730419672E+03   -0.30863E+04   -0.29475E+04 13420   0.956E+02
DAV:   3    -0.193504592350E+03   -0.66224E+03   -0.60927E+03 17136   0.487E+02
DAV:   4    -0.312574153393E+03   -0.11907E+03   -0.11245E+03 18240   0.281E+02
DAV:   5    -0.327083513739E+03   -0.14509E+02   -0.13796E+02 18376   0.823E+01
DAV:   6    -0.329283506642E+03   -0.22000E+01   -0.20608E+01 18256   0.300E+01    0.493E+01
DAV:   7    -0.238076014553E+03    0.91207E+02   -0.84498E+01 17088   0.102E+02    0.248E+01
DAV:   8    -0.236358434626E+03    0.17176E+01   -0.30582E+01 17936   0.447E+01    0.186E+01
DAV:   9    -0.236878596611E+03   -0.52016E+00   -0.45555E+00 18872   0.161E+01    0.134E+01
DAV:  10    -0.237296415248E+03   -0.41782E+00   -0.33405E+00 18248   0.192E+01    0.448E+00
DAV:  11    -0.237515985825E+03   -0.21957E+00   -0.99281E-01 17336   0.632E+00    0.198E+00
DAV:  12    -0.237497293482E+03    0.18692E-01   -0.89220E-02 18624   0.282E+00    0.142E+00
DAV:  13    -0.237486488786E+03    0.10805E-01   -0.86992E-02 17592   0.292E+00    0.534E-01
DAV:  14    -0.237487360755E+03   -0.87197E-03   -0.30061E-02 18544   0.198E+00    0.308E-01
DAV:  15    -0.237486889620E+03    0.47114E-03   -0.62477E-03 16704   0.737E-01    0.148E-01
DAV:  16    -0.237487308443E+03   -0.41882E-03   -0.11074E-03 14960   0.309E-01    0.806E-02
DAV:  17    -0.237487533906E+03   -0.22546E-03   -0.79161E-04 15640   0.317E-01    0.905E-02
DAV:  18    -0.237487437599E+03    0.96307E-04   -0.19591E-04 11608   0.188E-01    0.290E-02
DAV:  19    -0.237487420688E+03    0.16911E-04   -0.12133E-04  9432   0.101E-01    0.104E-02
DAV:  20    -0.237487394148E+03    0.26540E-04   -0.32725E-05  8088   0.943E-02    0.423E-03
DAV:  21    -0.237487386854E+03    0.72938E-05   -0.23316E-05  7784   0.664E-02    0.250E-03
DAV:  22    -0.237487383197E+03    0.36574E-05   -0.17607E-05  7200   0.686E-02
   1 F= -.23748738E+03 E0= -.23748738E+03  d E =-.267015E-72  mag=    12.0000
```

Transport needs the bands' slopes within a few kT of each edge, which a uniform mesh smooths over where a valley is narrow. So the levels were found on a 12×6×6 mesh, and its spacing was then halved, up to three times, wherever a band bends sharply near an edge. That gave 226 distinct k-points, 131 of them on the uniform mesh. 18 valence and 16 conduction levels come within 1.2 eV of the edges, and BoltzTraP2 fitted each by a Fourier series that reaches 93 Å in real space. The density, the levels and the fit took 3823 s on 16 CPUs (AMD EPYC).

These are the levels in eV that VASP returned at the 160 k-points that come nearest to either edge, with the nearest first. V1 is the highest valence level and C1 the lowest conduction level.

| k | V3 | V2 | V1 | C1 | C2 | C3 |
| --- | --- | --- | --- | --- | --- | --- |
| (0.5, 0, 0) | 3.0740 | 3.2747 | 3.3164 | 6.8771 | 6.9895 | 7.0267 |
| (0, 0, 0) | 2.7310 | 2.9265 | 2.9355 | 6.2994 | 6.3663 | 6.6774 |
| (0.5, 0.167, −0.333) | 3.1207 | 3.2169 | 3.3102 | 6.8106 | 6.9092 | 6.9540 |
| (0.5, 0, 0.5) | 3.1484 | 3.2161 | 3.3083 | 6.8477 | 6.9047 | 6.9620 |
| (0, 0, 0.083) | 2.7349 | 2.9278 | 2.9395 | 6.3119 | 6.3716 | 6.6722 |
| (0.042, 0, 0) | 2.7170 | 2.9070 | 2.9391 | 6.3131 | 6.4160 | 6.7118 |
| (0.5, 0.167, −0.167) | 3.0880 | 3.2632 | 3.3014 | 6.8503 | 6.9049 | 6.9727 |
| (0, 0.083, 0.083) | 2.7417 | 2.9250 | 2.9397 | 6.3170 | 6.3749 | 6.6651 |
| (0.5, 0, 0.333) | 3.1280 | 3.2478 | 3.2962 | 6.8728 | 6.9002 | 6.9748 |
| (0.5, 0, 0.167) | 3.0987 | 3.2772 | 3.2961 | 6.8862 | 6.9370 | 7.0070 |
| (0.042, 0, −0.083) | 2.7167 | 2.9107 | 2.9396 | 6.3210 | 6.4194 | 6.7122 |
| (0.042, −0.083, −0.083) | 2.7206 | 2.9128 | 2.9339 | 6.3215 | 6.4210 | 6.7090 |
| (0.5, 0.167, 0.5) | 3.1534 | 3.2131 | 3.2908 | 6.8292 | 6.8983 | 6.9662 |
| (0.5, 0.333, −0.333) | 3.1213 | 3.1998 | 3.2906 | 6.7937 | 6.9009 | 6.9560 |
| (0.5, 0.167, 0.167) | 3.1260 | 3.2551 | 3.2893 | 6.8768 | 6.9671 | 7.0164 |
| (0.417, 0, 0) | 3.0486 | 3.2185 | 3.2885 | 6.8320 | 6.9969 | 7.0511 |
| (0, 0.083, −0.083) | 2.7355 | 2.9338 | 2.9452 | 6.3300 | 6.3784 | 6.6712 |
| (0.042, 0, 0.083) | 2.7198 | 2.9040 | 2.9487 | 6.3301 | 6.4225 | 6.7013 |
| (0.417, 0.333, −0.167) | 3.0913 | 3.1759 | 3.2842 | 6.8156 | 6.8913 | 6.9533 |
| (0.417, 0, 0.167) | 3.0615 | 3.2260 | 3.2838 | 6.8567 | 6.9435 | 7.0210 |
| (0.417, 0.167, −0.333) | 3.0811 | 3.1847 | 3.2823 | 6.8207 | 6.8854 | 6.9625 |
| (0.417, 0, 0.5) | 3.1065 | 3.1810 | 3.2820 | 6.8514 | 6.8844 | 6.9653 |
| (0.417, 0.167, −0.167) | 3.0640 | 3.2099 | 3.2801 | 6.8583 | 6.8668 | 6.9927 |
| (0.417, 0, 0.333) | 3.0893 | 3.2078 | 3.2800 | 6.8779 | 6.8839 | 6.9771 |
| (0.417, 0.167, 0.167) | 3.0785 | 3.2198 | 3.2797 | 6.8646 | 6.9733 | 7.0167 |
| (0.042, 0.083, 0.083) | 2.7277 | 2.9005 | 2.9508 | 6.3393 | 6.4271 | 6.6795 |
| (0.042, 0.083, −0.083) | 2.7187 | 2.9096 | 2.9540 | 6.3438 | 6.4276 | 6.7046 |
| (0.417, 0.167, 0.5) | 3.1124 | 3.1889 | 3.2692 | 6.8404 | 6.8952 | 6.9578 |
| (0, 0.083, 0.167) | 2.7513 | 2.9194 | 2.9509 | 6.3466 | 6.3883 | 6.6373 |
| (0.042, −0.167, −0.083) | 2.7283 | 2.9093 | 2.9434 | 6.3467 | 6.4325 | 6.6767 |
| (0.417, 0, −0.167) | 3.0673 | 3.2087 | 3.2685 | 6.8318 | 6.9441 | 7.0331 |
| (0, 0, 0.167) | 2.7427 | 2.9210 | 2.9586 | 6.3473 | 6.3870 | 6.6553 |
| (0.417, 0, −0.333) | 3.0838 | 3.1963 | 3.2660 | 6.8560 | 6.8779 | 6.9963 |
| (0.083, 0, 0) | 2.7014 | 2.8520 | 2.9530 | 6.3516 | 6.5429 | 6.7980 |
| (0.042, 0, −0.167) | 2.7233 | 2.9083 | 2.9544 | 6.3519 | 6.4327 | 6.7006 |
| (0.417, 0.333, −0.333) | 3.0831 | 3.1713 | 3.2632 | 6.8003 | 6.8937 | 6.9448 |
| (0.5, 0.167, 0.333) | 3.1534 | 3.2497 | 3.2614 | 6.8845 | 6.8942 | 6.9946 |
| (0.417, 0.5, −0.167) | 3.0932 | 3.1741 | 3.2606 | 6.8258 | 6.8672 | 6.9721 |
| (0.417, 0.167, 0.333) | 3.1086 | 3.2098 | 3.2602 | 6.8849 | 6.9040 | 6.9828 |
| (0, 0.5, 0.5) | 2.8436 | 2.8872 | 2.8939 | 6.3582 | 6.5303 | 6.5775 |
| (0.5, 0.333, 0.5) | 3.1611 | 3.2136 | 3.2547 | 6.8233 | 6.8857 | 6.9785 |
| (0.042, −0.167, −0.167) | 2.7396 | 2.9135 | 2.9379 | 6.3641 | 6.4417 | 6.6222 |
| (0, 0.083, −0.167) | 2.7402 | 2.9277 | 2.9663 | 6.3656 | 6.3945 | 6.6554 |
| (0.417, −0.167, −0.167) | 3.0870 | 3.1875 | 3.2485 | 6.8139 | 6.9537 | 7.0458 |
| (0, 0.167, 0.167) | 2.7634 | 2.9226 | 2.9460 | 6.3684 | 6.3993 | 6.5835 |
| (0.042, 0, 0.167) | 2.7276 | 2.8979 | 2.9676 | 6.3697 | 6.4392 | 6.6816 |
| (0.5, 0.333, 0.333) | 3.1786 | 3.2182 | 3.2459 | 6.8662 | 6.8782 | 6.9963 |
| (0.042, 0.083, 0.167) | 2.7379 | 2.8954 | 2.9620 | 6.3727 | 6.4419 | 6.6309 |
| (0, 0.417, 0.417) | 2.8334 | 2.8962 | 2.9082 | 6.3734 | 6.5206 | 6.5692 |
| (0.042, 0.083, −0.167) | 2.7230 | 2.9107 | 2.9680 | 6.3750 | 6.4417 | 6.6971 |
| (0.417, 0.333, 0.333) | 3.1366 | 3.1823 | 3.2387 | 6.8763 | 6.8959 | 6.9632 |
| (0.5, 0.5, 0.5) | 3.1582 | 3.2186 | 3.2383 | 6.8299 | 6.8800 | 6.9863 |
| (0.417, 0.333, 0.5) | 3.1296 | 3.1762 | 3.2356 | 6.8321 | 6.8979 | 6.9485 |
| (0.083, 0, −0.167) | 2.6992 | 2.8582 | 2.9634 | 6.3821 | 6.5565 | 6.7954 |
| (0.042, 0.167, −0.083) | 2.7238 | 2.9044 | 2.9749 | 6.3839 | 6.4452 | 6.6837 |
| (0.417, −0.333, −0.167) | 3.0924 | 3.1910 | 3.2316 | 6.8290 | 6.8823 | 7.0179 |
| (0.083, −0.167, −0.167) | 2.7103 | 2.8615 | 2.9482 | 6.3850 | 6.5634 | 6.6894 |
| (0.417, 0.5, −0.333) | 3.0953 | 3.1814 | 3.2271 | 6.8206 | 6.8574 | 6.9780 |
| (0, 0.333, 0.5) | 2.8293 | 2.8826 | 2.9455 | 6.3900 | 6.5148 | 6.5763 |
| (0, 0.167, −0.167) | 2.7390 | 2.9300 | 2.9781 | 6.3935 | 6.4103 | 6.6495 |
| (0.042, −0.25, −0.083) | 2.7403 | 2.8967 | 2.9657 | 6.3938 | 6.4535 | 6.6345 |
| (0, 0.333, −0.417) | 2.8210 | 2.8984 | 2.9562 | 6.3963 | 6.5116 | 6.5821 |
| (0, 0.333, 0.417) | 2.8237 | 2.8913 | 2.9357 | 6.3966 | 6.5032 | 6.5747 |
| (0.042, 0.167, 0.167) | 2.7507 | 2.8943 | 2.9614 | 6.3972 | 6.4539 | 6.5797 |
| (0, 0.083, 0.25) | 2.7620 | 2.9062 | 2.9722 | 6.3976 | 6.4110 | 6.5955 |
| (0.417, 0.5, 0.5) | 3.1136 | 3.1776 | 3.2174 | 6.8318 | 6.8736 | 6.9653 |
| (0.333, 0, 0.333) | 2.9739 | 3.0951 | 3.2169 | 6.8169 | 6.8921 | 6.9807 |
| (0, 0, 0.25) | 2.7529 | 2.9085 | 2.9829 | 6.3990 | 6.4111 | 6.6307 |
| (0.042, −0.417, −0.417) | 2.8126 | 2.8719 | 2.9285 | 6.3991 | 6.5500 | 6.6047 |
| (0.042, 0, −0.25) | 2.7343 | 2.8981 | 2.9780 | 6.3997 | 6.4551 | 6.6772 |
| (0.333, 0.167, 0.167) | 2.9705 | 3.0958 | 3.2157 | 6.7806 | 6.9607 | 7.0314 |
| (0.333, 0, 0.167) | 2.9586 | 3.0916 | 3.2151 | 6.7709 | 6.9556 | 7.0091 |
| (0.417, −0.333, −0.333) | 3.1024 | 3.1848 | 3.2145 | 6.8279 | 6.8549 | 7.0113 |
| (0.333, 0, 0.5) | 2.9911 | 3.0778 | 3.2139 | 6.8290 | 6.8614 | 6.9617 |
| (0.333, 0.333, −0.167) | 2.9790 | 3.0755 | 3.2138 | 6.8335 | 6.8428 | 6.9383 |
| (0.333, 0.167, −0.333) | 2.9833 | 3.0847 | 3.2118 | 6.8266 | 6.8370 | 6.9645 |
| (0.042, −0.25, −0.167) | 2.7520 | 2.9032 | 2.9513 | 6.4050 | 6.4602 | 6.5761 |
| (0.333, 0.167, −0.167) | 2.9638 | 3.0827 | 3.2103 | 6.7923 | 6.8757 | 7.0004 |
| (0.042, 0.167, −0.167) | 2.7228 | 2.9098 | 2.9843 | 6.4078 | 6.4588 | 6.6781 |
| (0, 0.083, −0.25) | 2.7493 | 2.9161 | 2.9895 | 6.4098 | 6.4186 | 6.6286 |
| (0.333, 0, 0) | 2.9518 | 3.0712 | 3.2059 | 6.7355 | 7.0084 | 7.0351 |
| (0.042, 0.333, −0.417) | 2.8073 | 2.8792 | 2.9650 | 6.4102 | 6.5517 | 6.6154 |
| (0.333, 0.167, 0.5) | 2.9924 | 3.0952 | 3.2054 | 6.8330 | 6.8506 | 6.9632 |
| (0, 0.333, −0.333) | 2.8070 | 2.9125 | 2.9721 | 6.4110 | 6.4963 | 6.5882 |
| (0.333, 0.167, 0.333) | 2.9898 | 3.0993 | 3.2035 | 6.8095 | 6.9041 | 6.9951 |
| (0, 0.167, 0.25) | 2.7753 | 2.9120 | 2.9577 | 6.4127 | 6.4194 | 6.5387 |
| (0.083, 0, 0.167) | 2.7038 | 2.8467 | 2.9817 | 6.4148 | 6.5659 | 6.7129 |
| (0.042, 0.083, −0.25) | 2.7321 | 2.9039 | 2.9877 | 6.4154 | 6.4640 | 6.6726 |
| (0, 0.333, 0.333) | 2.8126 | 2.9090 | 2.9322 | 6.4181 | 6.4818 | 6.5498 |
| (0.333, 0, −0.333) | 2.9732 | 3.0698 | 3.1958 | 6.7841 | 6.8850 | 7.0010 |
| (0.042, 0.333, 0.333) | 2.7997 | 2.8727 | 2.9520 | 6.4208 | 6.5384 | 6.5916 |
| (0, 0.167, −0.25) | 2.7539 | 2.9233 | 2.9922 | 6.4217 | 6.4330 | 6.6228 |
| (0.333, 0.333, −0.333) | 2.9781 | 3.0815 | 3.1933 | 6.8153 | 6.8558 | 6.9168 |
| (0.333, 0.5, −0.167) | 2.9775 | 3.0641 | 3.1914 | 6.8173 | 6.8332 | 6.9500 |
| (0.042, −0.417, −0.333) | 2.8016 | 2.8780 | 2.9434 | 6.4252 | 6.5361 | 6.5934 |
| (0.042, 0, 0.25) | 2.7388 | 2.8874 | 2.9901 | 6.4253 | 6.4648 | 6.6490 |
| (0, 0.25, 0.5) | 2.8169 | 2.8778 | 2.9789 | 6.4255 | 6.4988 | 6.5825 |
| (0, 0.25, −0.417) | 2.8071 | 2.8950 | 2.9864 | 6.4256 | 6.4949 | 6.5854 |
| (0.333, 0, −0.167) | 2.9539 | 3.0612 | 3.1892 | 6.7398 | 6.9550 | 7.0192 |
| (0.042, 0.083, 0.25) | 2.7497 | 2.8845 | 2.9803 | 6.4267 | 6.4658 | 6.5899 |
| (0.042, 0.333, −0.333) | 2.7932 | 2.8921 | 2.9812 | 6.4279 | 6.5388 | 6.6211 |
| (0, 0.25, −0.25) | 2.7708 | 2.9241 | 2.9922 | 6.4285 | 6.4533 | 6.6110 |
| (0, 0.25, −0.333) | 2.7903 | 2.9143 | 2.9904 | 6.4286 | 6.4765 | 6.5951 |
| (0.083, 0.5, 0.5) | 2.7838 | 2.8010 | 2.9488 | 6.4288 | 6.6250 | 6.7026 |
| (0.042, 0.167, −0.25) | 2.7369 | 2.9081 | 2.9948 | 6.4324 | 6.4794 | 6.6608 |
| (0.042, 0.25, −0.083) | 2.7344 | 2.8947 | 2.9966 | 6.4325 | 6.4709 | 6.6573 |
| (0, 0.25, 0.417) | 2.8120 | 2.8824 | 2.9675 | 6.4341 | 6.4847 | 6.5733 |
| (0.333, 0.333, 0.333) | 3.0148 | 3.0831 | 3.1807 | 6.8248 | 6.8766 | 6.9650 |
| (0.042, 0.25, −0.417) | 2.7938 | 2.8831 | 2.9891 | 6.4354 | 6.5401 | 6.6192 |
| (0, 0.25, 0.25) | 2.7884 | 2.9179 | 2.9456 | 6.4368 | 6.4468 | 6.4927 |
| (0.042, −0.25, −0.25) | 2.7650 | 2.9088 | 2.9418 | 6.4373 | 6.4754 | 6.5271 |
| (0, 0.083, 0.333) | 2.7736 | 2.8902 | 2.9940 | 6.4395 | 6.4621 | 6.5634 |
| (0, 0, 0.333) | 2.7652 | 2.8938 | 3.0046 | 6.4403 | 6.4565 | 6.6070 |
| (0.042, 0.25, −0.167) | 2.7391 | 2.9023 | 2.9994 | 6.4407 | 6.4829 | 6.6514 |
| (0.042, 0.25, −0.333) | 2.7764 | 2.8996 | 2.9946 | 6.4412 | 6.5214 | 6.6293 |
| (0.042, 0.167, 0.25) | 2.7635 | 2.8864 | 2.9696 | 6.4424 | 6.4751 | 6.5388 |
| (0.333, 0.333, 0.5) | 3.0121 | 3.0812 | 3.1729 | 6.8398 | 6.8473 | 6.9269 |
| (0, 0.167, −0.333) | 2.7742 | 2.9089 | 3.0033 | 6.4433 | 6.4593 | 6.6002 |
| (0.083, 0.167, 0.167) | 2.7182 | 2.8412 | 2.9801 | 6.4433 | 6.5797 | 6.6167 |
| (0.083, 0.333, 0.5) | 2.7878 | 2.8130 | 2.9736 | 6.4433 | 6.6328 | 6.6979 |
| (0.042, 0.25, −0.25) | 2.7563 | 2.9055 | 2.9985 | 6.4440 | 6.5004 | 6.6416 |
| (0, 0.167, 0.333) | 2.7868 | 2.8933 | 2.9766 | 6.4460 | 6.4758 | 6.5049 |
| (0, 0.083, −0.333) | 2.7646 | 2.9010 | 3.0080 | 6.4470 | 6.4522 | 6.6042 |
| (0.083, 0.167, −0.167) | 2.7059 | 2.8612 | 2.9979 | 6.4478 | 6.5812 | 6.7645 |
| (0.042, 0.333, −0.25) | 2.7768 | 2.8935 | 2.9980 | 6.4484 | 6.5231 | 6.6262 |
| (0.042, 0.417, −0.25) | 2.7927 | 2.8744 | 2.9930 | 6.4493 | 6.5387 | 6.6202 |
| (0.333, −0.167, −0.167) | 2.9527 | 3.0423 | 3.1663 | 6.7201 | 6.9374 | 7.0423 |
| (0.042, −0.333, −0.333) | 2.7899 | 2.8963 | 2.9380 | 6.4498 | 6.5161 | 6.5345 |
| (0.333, −0.333, −0.167) | 2.9475 | 3.0554 | 3.1657 | 6.7524 | 6.8737 | 7.0031 |
| (0.042, 0.167, −0.333) | 2.7590 | 2.8978 | 3.0036 | 6.4513 | 6.5043 | 6.6387 |
| (0.042, 0.25, 0.333) | 2.7893 | 2.8751 | 2.9655 | 6.4519 | 6.5173 | 6.5476 |
| (0.333, 0.5, −0.333) | 2.9747 | 3.0667 | 3.1633 | 6.8164 | 6.8254 | 6.9290 |
| (0.042, 0.5, −0.25) | 2.7987 | 2.8614 | 2.9832 | 6.4531 | 6.5384 | 6.6202 |
| (0.083, 0.333, 0.333) | 2.7628 | 2.8180 | 2.9739 | 6.4536 | 6.6487 | 6.6602 |
| (0, 0.25, 0.333) | 2.8004 | 2.9027 | 2.9534 | 6.4542 | 6.4605 | 6.5053 |
| (0.042, 0, −0.333) | 2.7483 | 2.8841 | 3.0006 | 6.4544 | 6.4840 | 6.6517 |
| (0.042, 0.083, −0.333) | 2.7488 | 2.8912 | 3.0056 | 6.4550 | 6.4917 | 6.6464 |
| (0.042, −0.333, −0.083) | 2.7540 | 2.8805 | 2.9894 | 6.4552 | 6.4816 | 6.6010 |
| (0, 0.167, −0.417) | 2.7921 | 2.8901 | 3.0076 | 6.4569 | 6.4811 | 6.5863 |
| (0.333, 0.5, 0.5) | 3.0108 | 3.0649 | 3.1535 | 6.8357 | 6.8500 | 6.8968 |
| (0.333, −0.333, −0.333) | 2.9628 | 3.0595 | 3.1533 | 6.7630 | 6.8485 | 6.9699 |
| (0.042, 0.167, −0.417) | 2.7783 | 2.8807 | 3.0076 | 6.4626 | 6.5280 | 6.6230 |
| (0.042, 0.25, 0.25) | 2.7765 | 2.8858 | 2.9630 | 6.4640 | 6.4931 | 6.5110 |
| (0.042, −0.417, −0.25) | 2.7899 | 2.8717 | 2.9690 | 6.4652 | 6.5218 | 6.5590 |
| (0.042, −0.333, −0.167) | 2.7648 | 2.8841 | 2.9727 | 6.4653 | 6.4859 | 6.5408 |
| (0.042, 0.333, −0.167) | 2.7613 | 2.8885 | 3.0094 | 6.4664 | 6.5099 | 6.6307 |
| (0, 0.083, 0.417) | 2.7849 | 2.8771 | 3.0106 | 6.4668 | 6.5154 | 6.5546 |
| (0, 0, 0.417) | 2.7778 | 2.8806 | 3.0191 | 6.4672 | 6.5057 | 6.5887 |
| (0, 0.167, 0.5) | 2.8021 | 2.8751 | 3.0041 | 6.4675 | 6.4869 | 6.5834 |
| (0.042, 0.167, 0.5) | 2.7906 | 2.8633 | 3.0052 | 6.4708 | 6.5388 | 6.6147 |
| (0.083, 0.5, −0.333) | 2.7741 | 2.8235 | 2.9705 | 6.4715 | 6.6386 | 6.6697 |
| (0, 0.083, −0.417) | 2.7806 | 2.8851 | 3.0183 | 6.4719 | 6.4848 | 6.5871 |
| (0, 0.167, 0.417) | 2.7980 | 2.8770 | 2.9932 | 6.4722 | 6.4816 | 6.5504 |
| (0.167, 0, 0) | 2.7188 | 2.7338 | 3.0093 | 6.4748 | 6.8148 | 6.9137 |
| (0.083, 0.333, −0.333) | 2.7713 | 2.8490 | 2.9978 | 6.4749 | 6.6342 | 6.7091 |
| (0.083, 0, −0.333) | 2.7177 | 2.8475 | 3.0028 | 6.4780 | 6.6037 | 6.7274 |
| (0.083, −0.333, −0.167) | 2.7298 | 2.8457 | 2.9755 | 6.4781 | 6.6037 | 6.6062 |
| (0.042, 0.333, −0.083) | 2.7521 | 2.8815 | 3.0131 | 6.4788 | 6.5006 | 6.6346 |
| (0, 0, 0.5) | 2.7838 | 2.8749 | 3.0242 | 6.4792 | 6.5276 | 6.5810 |
| (0.167, −0.167, −0.167) | 2.7248 | 2.7480 | 2.9920 | 6.4807 | 6.8402 | 6.8582 |

BoltzTraP2 returned 3.3163 eV for the valence band's top and 6.2994 eV for the conduction band's bottom. Their difference is a gap of 2.983 eV, against 1.857 eV in the run that relaxed the cell, which had rVV10 and other settings, and no Hubbard term. The gap is left as it is, with no hybrid's correction.

A series can swing between its points, so 40 further k-points beside the edges were calculated and kept out of the fit:

| k | V1 calculated | V1 fitted | C1 calculated | C1 fitted |
| --- | --- | --- | --- | --- |
| (0.002, −0.012, −0.007) | 2.9354 | 2.9355 | 6.2996 | 6.2996 |
| (−0.013, −0.009, 0.019) | 2.9353 | 2.9357 | 6.3015 | 6.3016 |
| (−0.008, 0.032, −0.047) | 2.9367 | 2.9373 | 6.3075 | 6.3076 |
| (−0.034, 0.059, 0.038) | 2.9337 | 2.9343 | 6.3107 | 6.3107 |
| (0.002, −0.012, 0.159) | 2.9581 | 2.9579 | 6.3457 | 6.3457 |
| (−0.013, −0.009, 0.185) | 2.9625 | 2.9626 | 6.3574 | 6.3576 |
| (−0.008, 0.032, 0.12) | 2.9426 | 2.9429 | 6.3217 | 6.3215 |
| (−0.034, 0.059, 0.205) | 2.9569 | 2.9569 | 6.3637 | 6.3642 |
| (0.002, 0.155, 0.159) | 2.9464 | 2.9462 | 6.3620 | 6.3626 |
| (−0.013, 0.158, 0.185) | 2.9426 | 2.9437 | 6.3690 | 6.3684 |
| (−0.008, 0.199, 0.12) | 2.9517 | 2.9515 | 6.3667 | 6.3657 |
| (−0.034, 0.226, 0.205) | 2.9408 | 2.9420 | 6.4035 | 6.4001 |
| (0.002, 0.488, 0.493) | 2.8949 | 2.8942 | 6.3584 | 6.3584 |
| (−0.013, 0.491, −0.481) | 2.9034 | 2.8975 | 6.3605 | 6.3605 |
| (−0.008, −0.468, 0.453) | 2.9057 | 2.9049 | 6.3632 | 6.3633 |
| (−0.034, −0.441, −0.462) | 2.9229 | 2.9121 | 6.3727 | 6.3727 |
| (0.086, −0.012, −0.007) | 2.9528 | 2.9528 | 6.3527 | 6.3529 |
| (0.07, −0.009, 0.019) | 2.9488 | 2.9488 | 6.3390 | 6.3391 |
| (0.075, 0.032, −0.047) | 2.9523 | 2.9525 | 6.3484 | 6.3488 |
| (0.049, 0.059, 0.038) | 2.9479 | 2.9480 | 6.3309 | 6.3304 |
| (−0.498, −0.012, −0.007) | 3.3163 | 3.3162 | 6.8771 | 6.8771 |
| (0.487, −0.009, 0.019) | 3.3155 | 3.3150 | 6.8762 | 6.8763 |
| (0.492, 0.032, −0.047) | 3.3128 | 3.3113 | 6.8787 | 6.8789 |
| (0.466, 0.059, 0.038) | 3.3116 | 3.3105 | 6.8731 | 6.8732 |
| (−0.498, −0.012, 0.159) | 3.2964 | 3.2967 | 6.8863 | 6.8863 |
| (0.487, −0.009, 0.185) | 3.2928 | 3.2952 | 6.8907 | 6.8903 |
| (0.492, 0.032, 0.12) | 3.3071 | 3.3048 | 6.8809 | 6.8810 |
| (0.466, 0.059, 0.205) | 3.2929 | 3.2924 | 6.8870 | 6.8861 |
| (−0.498, −0.012, 0.493) | 3.3083 | 3.3083 | 6.8474 | 6.8475 |
| (0.487, −0.009, −0.481) | 3.3070 | 3.3068 | 6.8484 | 6.8482 |
| (0.492, 0.032, 0.453) | 3.3048 | 3.3037 | 6.8526 | 6.8517 |
| (0.466, 0.059, −0.462) | 3.3036 | 3.3039 | 6.8427 | 6.8436 |
| (−0.498, 0.155, −0.341) | 3.3101 | 3.3103 | 6.8133 | 6.8138 |
| (0.487, 0.158, −0.315) | 3.3095 | 3.3092 | 6.8153 | 6.8154 |
| (0.492, 0.199, −0.38) | 3.3044 | 3.3052 | 6.8044 | 6.8043 |
| (0.466, 0.226, −0.295) | 3.3049 | 3.3046 | 6.8023 | 6.8003 |
| (−0.498, 0.155, −0.174) | 3.3008 | 3.3011 | 6.8523 | 6.8525 |
| (0.487, 0.158, −0.148) | 3.2979 | 3.2995 | 6.8621 | 6.8633 |
| (0.492, 0.199, −0.214) | 3.3086 | 3.3067 | 6.8226 | 6.8206 |
| (0.466, 0.226, −0.129) | 3.3007 | 3.3000 | 6.8458 | 6.8461 |

Over all the bands, weighted by how near each level is to its edge, the root mean square miss is 1.2 meV. The series doesn't overshoot the calculated edges.

### Valleys and band edges

A valley is a minimum of a band's distance from the gap. Minima with a barrier of under 15 meV between them count as one valley, which is placed at a point of symmetry if it holds one, and its depth is that of its lowest point. These lie within 0.3 eV of their edge. Copies are those that symmetry makes, less any that are joined in that way, and more copies or bands hold more carriers at the same energy. Each band here holds one electron to a cell, since the two spins are counted apart.

| Carriers | k | Depth (eV) | Copies | Bands |
| --- | --- | --- | --- | --- |
| holes | (0.5, 0, 0) | 0.000 | 1 | 1 |
| holes | (0.5, 0, 0) | 0.035 | 1 | 1 |
| holes | (0.49, 0.354, 0.354) | 0.135 | 2 | 1 |
| holes | (0.5, 0.5, 0.5) | 0.249 | 1 | 1 |
| electrons | (0, 0, 0) | 0.000 | 1 | 1 |
| electrons | (0, 0.5, 0.5) | 0.059 | 1 | 1 |
| electrons | (0, 0, 0) | 0.067 | 1 | 1 |
| electrons | (0, 0.5, 0.5) | 0.270 | 1 | 1 |

The highest valence band is 0.42 eV wide among the calculated points, and the lowest conduction band 0.61 eV.

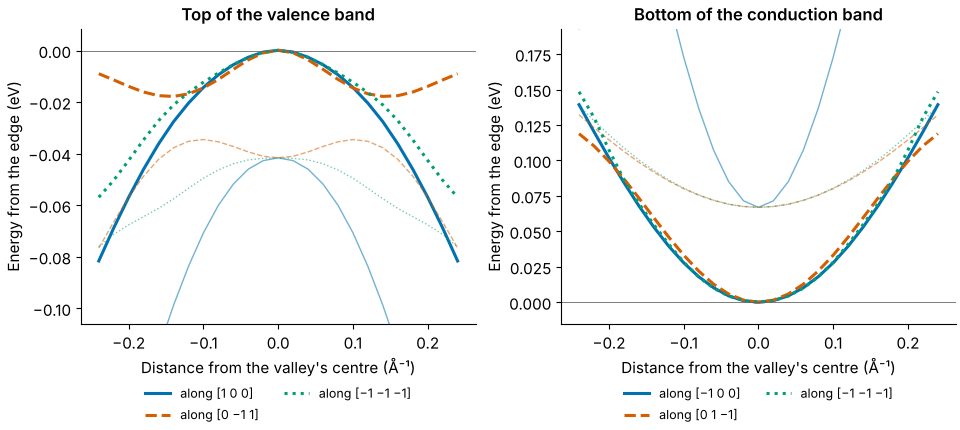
The interpolated bands of Cr2Se2O7 (S7) near each edge, in r²SCAN+U, along the three principal axes of that side's conductivity. Thick lines are the band at the edge, and thin ones any of the next three that come into view. The two panels have their own scales.

The band at the holes' edge, in eV from that edge, through k = (0.5, 0, 0):

| Distance (Å⁻¹) | Along [1 0 0] | Along [0 −1 1] | Along [−1 −1 −1] |
| --- | --- | --- | --- |
| −0.24 | −0.0816 | −0.0090 | −0.0569 |
| −0.22 | −0.0688 | −0.0114 | −0.0503 |
| −0.20 | −0.0569 | −0.0139 | −0.0426 |
| −0.18 | −0.0460 | −0.0161 | −0.0346 |
| −0.16 | −0.0362 | −0.0175 | −0.0272 |
| −0.14 | −0.0276 | −0.0178 | −0.0211 |
| −0.12 | −0.0204 | −0.0168 | −0.0163 |
| −0.10 | −0.0143 | −0.0145 | −0.0123 |
| −0.08 | −0.0094 | −0.0112 | −0.0087 |
| −0.06 | −0.0055 | −0.0073 | −0.0055 |
| −0.04 | −0.0026 | −0.0036 | −0.0027 |
| −0.02 | −0.0006 | −0.0009 | −0.0007 |
| 0.00 | 0.0001 | 0.0001 | 0.0001 |
| 0.02 | −0.0006 | −0.0009 | −0.0007 |
| 0.04 | −0.0026 | −0.0036 | −0.0027 |
| 0.06 | −0.0055 | −0.0073 | −0.0055 |
| 0.08 | −0.0094 | −0.0112 | −0.0087 |
| 0.10 | −0.0143 | −0.0145 | −0.0123 |
| 0.12 | −0.0204 | −0.0168 | −0.0163 |
| 0.14 | −0.0276 | −0.0178 | −0.0211 |
| 0.16 | −0.0362 | −0.0175 | −0.0272 |
| 0.18 | −0.0460 | −0.0161 | −0.0346 |
| 0.20 | −0.0569 | −0.0139 | −0.0426 |
| 0.22 | −0.0688 | −0.0114 | −0.0503 |
| 0.24 | −0.0816 | −0.0090 | −0.0569 |

Its rise is its mean move away from the gap at ±0.04 Å⁻¹, and a parabola has m/mₑ = 3.81 eV Å² × k² over that rise. These masses are the fitted series' at this one point, and the next section's average over all the warm carriers.

| Along | Rise (meV) | Mass (mₑ) |
| --- | --- | --- |
| [1 0 0] | 2.70 | 2.3 |
| [0 −1 1] | 3.70 | 1.6 |
| [−1 −1 −1] | 2.80 | 2.2 |

The band at the electrons' edge, in eV from that edge, through k = (0, 0, 0):

| Distance (Å⁻¹) | Along [−1 0 0] | Along [0 1 −1] | Along [−1 −1 −1] |
| --- | --- | --- | --- |
| −0.24 | 0.1393 | 0.1188 | 0.1484 |
| −0.22 | 0.1202 | 0.1102 | 0.1303 |
| −0.20 | 0.1018 | 0.0994 | 0.1074 |
| −0.18 | 0.0844 | 0.0870 | 0.0866 |
| −0.16 | 0.0680 | 0.0735 | 0.0696 |
| −0.14 | 0.0530 | 0.0596 | 0.0548 |
| −0.12 | 0.0395 | 0.0459 | 0.0409 |
| −0.10 | 0.0278 | 0.0332 | 0.0283 |
| −0.08 | 0.0180 | 0.0220 | 0.0178 |
| −0.06 | 0.0102 | 0.0127 | 0.0099 |
| −0.04 | 0.0045 | 0.0058 | 0.0044 |
| −0.02 | 0.0011 | 0.0015 | 0.0011 |
| 0.00 | 0.0000 | 0.0000 | 0.0000 |
| 0.02 | 0.0011 | 0.0015 | 0.0011 |
| 0.04 | 0.0045 | 0.0058 | 0.0044 |
| 0.06 | 0.0102 | 0.0127 | 0.0099 |
| 0.08 | 0.0180 | 0.0220 | 0.0178 |
| 0.10 | 0.0278 | 0.0332 | 0.0283 |
| 0.12 | 0.0395 | 0.0459 | 0.0409 |
| 0.14 | 0.0530 | 0.0596 | 0.0548 |
| 0.16 | 0.0680 | 0.0735 | 0.0696 |
| 0.18 | 0.0844 | 0.0870 | 0.0866 |
| 0.20 | 0.1018 | 0.0994 | 0.1074 |
| 0.22 | 0.1202 | 0.1102 | 0.1303 |
| 0.24 | 0.1393 | 0.1188 | 0.1484 |

Its rises and masses are found in the same way.

| Along | Rise (meV) | Mass (mₑ) |
| --- | --- | --- |
| [−1 0 0] | 4.50 | 1.4 |
| [0 1 −1] | 5.80 | 1.1 |
| [−1 −1 −1] | 4.40 | 1.4 |

### Effective masses

The mass that counts for conduction averages over every valley and band that the carriers occupy. With one time τ between collisions, σ = ne²τ/m, so the calculated σ/τ and n give the tensor 1/m without any knowledge of τ.

For holes at 300 K, BoltzTraP2 returned these densities and conductivities, with σ/τ in 10¹⁶ S/(m s):

| Fermi level into the band (eV) | Holes per cm³ | xx | xy | xz | yy | yz | zz |
| --- | --- | --- | --- | --- | --- | --- | --- |
| −0.260 | 1.05×10¹⁶ | 0.0023 | 0.0000 | −0.0024 | 0.0044 | 0.0000 | 0.0108 |
| −0.240 | 2.28×10¹⁶ | 0.0050 | 0.0000 | −0.0052 | 0.0095 | 0.0000 | 0.0234 |
| −0.220 | 4.94×10¹⁶ | 0.0108 | 0.0000 | −0.0114 | 0.0206 | 0.0000 | 0.0506 |
| −0.200 | 1.07×10¹⁷ | 0.0233 | 0.0000 | −0.0246 | 0.0447 | 0.0000 | 0.1097 |
| −0.180 | 2.32×10¹⁷ | 0.0505 | 0.0000 | −0.0534 | 0.0968 | 0.0000 | 0.2377 |
| −0.160 | 5.03×10¹⁷ | 0.1095 | 0.0000 | −0.1156 | 0.2097 | 0.0000 | 0.5152 |
| −0.140 | 1.09×10¹⁸ | 0.2371 | 0.0000 | −0.2505 | 0.4539 | 0.0000 | 1.1157 |
| −0.120 | 2.36×10¹⁸ | 0.5128 | 0.0000 | −0.5421 | 0.9811 | 0.0000 | 2.4142 |
| −0.100 | 5.09×10¹⁸ | 1.1064 | 0.0000 | −1.1710 | 2.1133 | 0.0000 | 5.2130 |
| −0.080 | 1.09×10¹⁹ | 2.3748 | 0.0000 | −2.5195 | 4.5193 | 0.0000 | 11.2072 |
| −0.060 | 2.33×10¹⁹ | 5.0415 | 0.0000 | −5.3766 | 9.5205 | 0.0000 | 23.8731 |
| −0.040 | 4.86×10¹⁹ | 10.4682 | 0.0000 | −11.2844 | 19.4592 | 0.0000 | 49.9208 |
| −0.020 | 9.80×10¹⁹ | 20.8535 | 0.0000 | −22.9581 | 37.6003 | 0.0000 | 100.8310 |

Between those rows, the 1.0×10¹⁷ holes per cm³ of a net doping of 10¹⁷ have this σ/τ, in the same unit:

```
    0.021770     0.000000    -0.022991
    0.000000     0.041709     0.000000
   -0.022991     0.000000     0.102428
```

Dividing by ne²/mₑ = 0.2818, also in that unit, gives 1/m in 1/mₑ:

```
    0.07725     0.00000    -0.08159
    0.00000     0.14801     0.00000
   -0.08159     0.00000     0.36348
```

Its principal masses are 2.6 along [1 0 0], 6.8 along [0 −1 1] and 18 along [1 1 1]. The conductivity mass of grains side by side is their harmonic mean, 5.10 mₑ. The Fermi level lies 0.202 eV from the edge, inside the gap, where one parabolic band of free electrons would hold 1.02×10¹⁶ per cm³. The density-of-states mass is therefore (1.00×10¹⁷/1.02×10¹⁶)^(2/3) = 4.57 mₑ.

With four different tenths of the k-points left out of the fit, though never the two at the edges, the conductivity mass is 5.106, 5.123, 5.110 and 5.103. Its largest change, 0.028 mₑ, is taken as the error from the sampling.

For electrons at 300 K, BoltzTraP2 returned these densities and conductivities, with σ/τ in 10¹⁶ S/(m s):

| Fermi level into the band (eV) | Electrons per cm³ | xx | xy | xz | yy | yz | zz |
| --- | --- | --- | --- | --- | --- | --- | --- |
| −0.193 | 1.35×10¹⁶ | 0.0250 | 0.0000 | −0.0020 | 0.0247 | 0.0000 | 0.0320 |
| −0.173 | 2.92×10¹⁶ | 0.0542 | 0.0000 | −0.0043 | 0.0535 | 0.0000 | 0.0693 |
| −0.153 | 6.32×10¹⁶ | 0.1175 | 0.0000 | −0.0094 | 0.1158 | 0.0000 | 0.1501 |
| −0.133 | 1.37×10¹⁷ | 0.2544 | 0.0000 | −0.0204 | 0.2508 | 0.0000 | 0.3251 |
| −0.113 | 2.96×10¹⁷ | 0.5504 | 0.0000 | −0.0442 | 0.5423 | 0.0000 | 0.7034 |
| −0.093 | 6.40×10¹⁷ | 1.1879 | 0.0000 | −0.0959 | 1.1695 | 0.0000 | 1.5194 |
| −0.073 | 1.37×10¹⁸ | 2.5511 | 0.0000 | −0.2080 | 2.5068 | 0.0000 | 3.2690 |
| −0.053 | 2.93×10¹⁸ | 5.4242 | 0.0000 | −0.4516 | 5.3083 | 0.0000 | 6.9763 |
| −0.033 | 6.12×10¹⁸ | 11.3090 | 0.0000 | −0.9811 | 10.9765 | 0.0000 | 14.6559 |
| −0.013 | 1.24×10¹⁹ | 22.7793 | 0.0000 | −2.1321 | 21.7610 | 0.0000 | 29.9600 |
| +0.007 | 2.39×10¹⁹ | 43.5640 | 0.0000 | −4.6159 | 40.4618 | 0.0000 | 58.8281 |
| +0.027 | 4.36×10¹⁹ | 78.1584 | 0.0000 | −9.8445 | 69.4073 | 0.0000 | 110.0500 |
| +0.047 | 7.49×10¹⁹ | 131.3810 | 0.0000 | −20.2844 | 109.4200 | 0.0000 | 195.9280 |

Between those rows, the 1.0×10¹⁷ electrons per cm³ of a net doping of 10¹⁷ have this σ/τ, in the same unit:

```
    0.1858     0.0000    -0.0149
    0.0000     0.1831     0.0000
   -0.0149     0.0000     0.2373
```

Dividing by ne²/mₑ = 0.2818, also in that unit, gives 1/m in 1/mₑ:

```
    0.659     0.000    -0.053
    0.000     0.650     0.000
   -0.053     0.000     0.842
```

Its principal masses are 1.2 along [1 0 0], 1.5 along [0 −1 1] and 1.6 along [1 1 1]. The conductivity mass of grains side by side is their harmonic mean, 1.39 mₑ. The Fermi level lies 0.141 eV from the edge, inside the gap, where one parabolic band of free electrons would hold 1.06×10¹⁷ per cm³. The density-of-states mass is therefore (1.00×10¹⁷/1.06×10¹⁷)^(2/3) = 0.960 mₑ.

With four different tenths of the k-points left out of the fit, though never the two at the edges, the conductivity mass is 1.393, 1.395, 1.396 and 1.392. Its largest change, 0.0025 mₑ, is taken as the error from the sampling. BoltzTraP2's four fits and sums, for both carriers, took 37 s on 4 CPUs (AMD EPYC).

Hotter carriers reach further from the edge, where a band is no longer a parabola and other valleys begin:

| Carriers | T (K) | Lightest | Middle | Heaviest | Conductivity mass | Density-of-states mass |
| --- | --- | --- | --- | --- | --- | --- |
| holes | 300 | 2.60 | 6.76 | 18.0 | 5.10 | 4.57 |
| holes | 600 | 2.58 | 12.8 | 27.6 | 5.97 | 4.30 |
| holes | 900 | 2.67 | 19.5 | over 30 | 6.62 | 4.17 |
| electrons | 300 | 1.17 | 1.54 | 1.55 | 1.39 | 0.960 |
| electrons | 600 | 0.989 | 2.12 | 2.82 | 1.63 | 1.32 |
| electrons | 900 | 1.02 | 2.86 | 4.58 | 1.94 | 1.60 |

### The undoped crystal

A band holds carriers as N = 2(m kT/2πħ²)^(3/2) levels at its edge would, with m the density-of-states mass above. Heat then excites nᵢ = √(N_c N_v) exp(−E_g/2kT) of each kind. The gap is 2.983 eV, as these bands have it, and is kept at its value for atoms at rest.

| T (K) | N_c (per cm³) | N_v (per cm³) | E_g/2kT | nᵢ (per cm³) | Fermi level above the valence top (eV) |
| --- | --- | --- | --- | --- | --- |
| 300 | 2.36×10¹⁹ | 2.45×10²⁰ | 57.70 | 6.68×10⁻⁶ | 1.522 |
| 600 | 1.07×10²⁰ | 6.33×10²⁰ | 28.85 | 7.72×10⁷ | 1.537 |
| 900 | 2.64×10²⁰ | 1.11×10²¹ | 19.23 | 2.41×10¹² | 1.547 |

### The Hall effect

With one kind of carrier alone, a Hall measurement gives n/r in place of the carriers' density n. With one time between collisions, the factor r is 1 for a single parabolic band, and departs from it where bands are warped or where light and heavy carriers conduct together. The sums were taken on a mesh of 135×63×63. For each carrier, S is the sum of v²(−∂f/∂E) along an axis, in 1/mₑ, and A is that of the slopes times the band's curvature in the plane of two axes, in 1/mₑ². For a field along axis 3, r₃ = A₁₂/(S₁S₂), and likewise for the others. None is given where the carriers would have to move along an axis with a mass over 3, since they would hop. A time that changes with energy would raise r. The fit and these sums took 28 s on 16 CPUs (AMD EPYC).

For electrons, axes 1, 2 and 3 lie along [1 0 0], [0 −1 1] and [−1 −1 −1].

| T (K) | Per cm³ | S₁ | S₂ | S₃ | A₂₃ | A₁₃ | A₁₂ | r₁ | r₂ | r₃ |
| --- | --- | --- | --- | --- | --- | --- | --- | --- | --- | --- |
| 300 | 10¹⁷ | 0.8564 | 0.6500 | 0.6452 | 0.4393 | 0.4978 | 0.4858 | 1.05 | 0.90 | 0.87 |
| 300 | 10¹⁹ | 0.8710 | 0.6280 | 0.6373 | 0.4206 | 0.4958 | 0.4722 | 1.05 | 0.89 | 0.86 |
| 300 | 10²⁰ | 0.9825 | 0.4880 | 0.5828 | 0.3038 | 0.4862 | 0.3916 | 1.07 | 0.85 | 0.82 |
| 600 | 10¹⁷ | 1.011 | 0.3550 | 0.4715 | 0.2060 | 0.3958 | 0.2792 | 1.23 | 0.83 | 0.78 |
| 600 | 10¹⁹ | 1.014 | 0.3492 | 0.4680 | 0.2014 | 0.3938 | 0.2751 | 1.23 | 0.83 | 0.78 |
| 600 | 10²⁰ | 1.035 | 0.3049 | 0.4400 | 0.1668 | 0.3759 | 0.2430 | 1.24 | 0.83 | 0.77 |
| 900 | 10¹⁷ | 0.9764 | 0.2186 | 0.3504 | 0.1117 | 0.2922 | 0.1672 | 1.46 | 0.85 | 0.78 |
| 900 | 10¹⁹ | 0.9764 | 0.2165 | 0.3488 | 0.1102 | 0.2909 | 0.1656 | 1.46 | 0.85 | 0.78 |
| 900 | 10²⁰ | 0.9758 | 0.1998 | 0.3349 | 0.09829 | 0.2796 | 0.1521 | 1.47 | 0.86 | 0.78 |

### Limits

A mass's error bar is its largest change when a tenth of the k-points is left out of the fit. That covers the sampling alone, and not the functional or the model. Any open shell's filling is the one in which the run settled, and wasn't compared with others. No Boltzmann mobility is given. Moments that heat has disordered would scatter the carriers and change their bands, which this calculation leaves out. Whether the crystal can be doped is a question for its defects.

## Thermoelectric transport in Cr2Se2O7 (S7)

The bands are VASP's, in r²SCAN, with a Hubbard U where the polymorph has one.

The values are those of state S7, which stands for the polymorph. The bands, and any rates of scattering, are those of the calculation of the carriers.

### From the bands alone

The Seebeck coefficient S is the mean entropy that a carrier takes with it, over its charge. It depends on how the time between collisions changes with energy, and not on its size, so with few carriers, all of one kind, the bands nearly settle it. Rigid bands are filled to each doping. Two simple models show how much it hangs on the scattering: one time for all carriers, and a rate in proportion to the density of states, as sound waves give. σ/τ is the conductivity for each second of that one time. A mean S is tr(σS)/tr σ, in which each direction counts by its conductivity, so off-diagonal terms can put it outside the three entries shown. The second model's rate can turn the sign of S, which is that model's doing and no prediction. Where heat excites about as many carriers as the doping gives, electrons and holes cancel in S, which then hangs on the gap and on the ratio of their times.

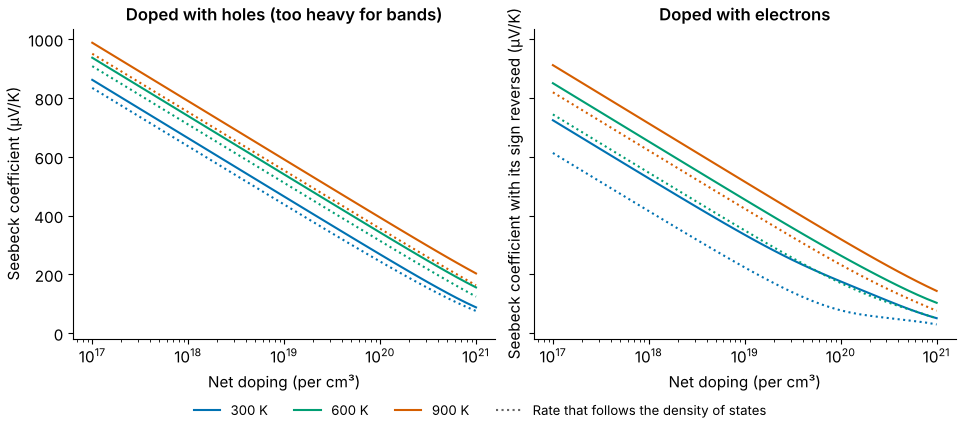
The Seebeck coefficient of Cr2Se2O7 (S7) from its bands alone, for grains side by side. Solid lines give every carrier the same time between collisions, and dotted ones a rate of scattering in proportion to the density of states. Where the carriers are too heavy for bands, the values are only formal.

With holes, which are too heavy for band transport, so that these are formal values, BoltzTraP2's sums give the following, with S in μV/K:

| T (K) | Net doping per cm³ | Fermi level into the band (eV) | S xx | S yy | S zz | Mean S | Mean S in the second model | σ/τ (S/(m s)) |
| --- | --- | --- | --- | --- | --- | --- | --- | --- |
| 300 | 10¹⁷ | −0.202 | +842 | +812 | +878 | +861 | +834 | 5.53×10¹⁴ |
| 300 | 3×10¹⁷ | −0.173 | +747 | +717 | +783 | +767 | +739 | 1.66×10¹⁵ |
| 300 | 10¹⁸ | −0.142 | +644 | +613 | +680 | +663 | +636 | 5.53×10¹⁵ |
| 300 | 3×10¹⁸ | −0.114 | +549 | +519 | +585 | +568 | +541 | 1.66×10¹⁶ |
| 300 | 10¹⁹ | −0.082 | +445 | +415 | +481 | +465 | +438 | 5.52×10¹⁶ |
| 300 | 3×10¹⁹ | −0.053 | +350 | +320 | +387 | +371 | +344 | 1.65×10¹⁷ |
| 300 | 10²⁰ | −0.019 | +246 | +216 | +284 | +268 | +244 | 5.41×10¹⁷ |
| 300 | 3×10²⁰ | +0.017 | +150 | +121 | +190 | +177 | +157 | 1.56×10¹⁸ |
| 300 | 10²¹ | +0.077 | +52 | +17 | +94 | +88 | +75 | 4.64×10¹⁸ |
| 600 | 10¹⁷ | −0.453 | +907 | +869 | +946 | +937 | +908 | 4.72×10¹⁴ |
| 600 | 3×10¹⁷ | −0.396 | +812 | +774 | +851 | +842 | +813 | 1.41×10¹⁵ |
| 600 | 10¹⁸ | −0.333 | +709 | +671 | +747 | +738 | +710 | 4.72×10¹⁵ |
| 600 | 3×10¹⁸ | −0.277 | +614 | +576 | +653 | +644 | +615 | 1.41×10¹⁶ |
| 600 | 10¹⁹ | −0.214 | +510 | +472 | +549 | +540 | +511 | 4.71×10¹⁶ |
| 600 | 3×10¹⁹ | −0.157 | +416 | +378 | +454 | +446 | +417 | 1.41×10¹⁷ |
| 600 | 10²⁰ | −0.092 | +313 | +274 | +351 | +343 | +314 | 4.67×10¹⁷ |
| 600 | 3×10²⁰ | −0.029 | +220 | +180 | +257 | +250 | +221 | 1.37×10¹⁸ |
| 600 | 10²¹ | +0.056 | +129 | +84 | +159 | +156 | +124 | 4.29×10¹⁸ |
| 900 | 10¹⁷ | −0.722 | +962 | +922 | +993 | +988 | +950 | 4.26×10¹⁴ |
| 900 | 3×10¹⁷ | −0.637 | +867 | +827 | +898 | +893 | +856 | 1.28×10¹⁵ |
| 900 | 10¹⁸ | −0.544 | +764 | +723 | +794 | +789 | +752 | 4.25×10¹⁵ |
| 900 | 3×10¹⁸ | −0.459 | +669 | +629 | +700 | +695 | +657 | 1.28×10¹⁶ |
| 900 | 10¹⁹ | −0.365 | +565 | +525 | +596 | +591 | +553 | 4.25×10¹⁶ |
| 900 | 3×10¹⁹ | −0.279 | +471 | +431 | +501 | +496 | +459 | 1.27×10¹⁷ |
| 900 | 10²⁰ | −0.184 | +368 | +328 | +398 | +393 | +356 | 4.23×10¹⁷ |
| 900 | 3×10²⁰ | −0.093 | +276 | +236 | +304 | +300 | +262 | 1.25×10¹⁸ |
| 900 | 10²¹ | +0.019 | +183 | +145 | +206 | +203 | +163 | 4.01×10¹⁸ |

With four different tenths of the k-points left out of the fit, the mean S at 300 K and 10¹⁹ holes per cm³ is +464.4, +465.5, +465.2 and +464.8.

With electrons, BoltzTraP2's sums give the following, with S in μV/K:

| T (K) | Net doping per cm³ | Fermi level into the band (eV) | S xx | S yy | S zz | Mean S | Mean S in the second model | σ/τ (S/(m s)) |
| --- | --- | --- | --- | --- | --- | --- | --- | --- |
| 300 | 10¹⁷ | −0.141 | −717 | −682 | −761 | −724 | −613 | 2.02×10¹⁵ |
| 300 | 3×10¹⁷ | −0.113 | −623 | −587 | −666 | −630 | −518 | 6.06×10¹⁵ |
| 300 | 10¹⁸ | −0.081 | −519 | −484 | −563 | −526 | −415 | 2.02×10¹⁶ |
| 300 | 3×10¹⁸ | −0.052 | −426 | −390 | −470 | −433 | −322 | 6.05×10¹⁶ |
| 300 | 10¹⁹ | −0.019 | −327 | −290 | −371 | −335 | −224 | 2.01×10¹⁷ |
| 300 | 3×10¹⁹ | +0.014 | −243 | −206 | −288 | −252 | −142 | 5.95×10¹⁷ |
| 300 | 10²⁰ | +0.059 | −165 | −126 | −206 | −176 | −78 | 1.93×10¹⁸ |
| 300 | 3×10²⁰ | +0.112 | −96 | −63 | −133 | −112 | −52 | 5.44×10¹⁸ |
| 300 | 10²¹ | +0.203 | −33 | −12 | −60 | −51 | −30 | 1.46×10¹⁹ |
| 600 | 10¹⁷ | −0.361 | −829 | −786 | −880 | −850 | −744 | 1.73×10¹⁵ |
| 600 | 3×10¹⁷ | −0.304 | −735 | −691 | −785 | −755 | −649 | 5.18×10¹⁵ |
| 600 | 10¹⁸ | −0.242 | −631 | −587 | −681 | −652 | −546 | 1.73×10¹⁶ |
| 600 | 3×10¹⁸ | −0.185 | −537 | −493 | −587 | −557 | −452 | 5.17×10¹⁶ |
| 600 | 10¹⁹ | −0.122 | −434 | −390 | −484 | −454 | −350 | 1.72×10¹⁷ |
| 600 | 3×10¹⁹ | −0.063 | −341 | −297 | −390 | −362 | −260 | 5.12×10¹⁷ |
| 600 | 10²⁰ | +0.006 | −243 | −200 | −290 | −264 | −171 | 1.67×10¹⁸ |
| 600 | 3×10²⁰ | +0.079 | −159 | −119 | −201 | −181 | −106 | 4.75×10¹⁸ |
| 600 | 10²¹ | +0.187 | −86 | −46 | −114 | −103 | −50 | 1.35×10¹⁹ |
| 900 | 10¹⁷ | −0.611 | −889 | −845 | −932 | −911 | −819 | 1.45×10¹⁵ |
| 900 | 3×10¹⁷ | −0.526 | −794 | −750 | −837 | −817 | −725 | 4.35×10¹⁵ |
| 900 | 10¹⁸ | −0.432 | −691 | −646 | −733 | −713 | −621 | 1.45×10¹⁶ |
| 900 | 3×10¹⁸ | −0.347 | −596 | −552 | −639 | −619 | −526 | 4.35×10¹⁶ |
| 900 | 10¹⁹ | −0.253 | −493 | −448 | −535 | −515 | −423 | 1.45×10¹⁷ |
| 900 | 3×10¹⁹ | −0.167 | −399 | −354 | −441 | −421 | −330 | 4.32×10¹⁷ |
| 900 | 10²⁰ | −0.069 | −298 | −254 | −338 | −320 | −233 | 1.42×10¹⁸ |
| 900 | 3×10²⁰ | +0.027 | −210 | −167 | −247 | −231 | −152 | 4.08×10¹⁸ |
| 900 | 10²¹ | +0.155 | −126 | −86 | −154 | −144 | −76 | 1.20×10¹⁹ |

With four different tenths of the k-points left out of the fit, the mean S at 300 K and 10¹⁹ electrons per cm³ is −334.6, −334.4, −334.9 and −334.6.

### Limits

The error bar on a Seebeck coefficient from the bands alone is its largest change when a tenth of the k-points is left out of the fit. That covers the sampling alone, and not the functional or the model. U − J is 2.2 eV on Cr d, as fixed by matching HSE06's moment in this compound. The moments were started parallel, as in the lowest of the calculated orders that fit this cell, and the cell ended with 12.0 μB. That state is kept at every temperature. That parts the two spins' edges by 594 meV for holes and 67 meV for electrons. Once heat disorders the moments both spins would count alike, which can double a band's effective density of states and add up to (k/e) ln 2 to the size of its Seebeck coefficient. Any open shell's filling is the one in which the run settled, and wasn't compared with others. No power factor is given. Moments that heat has disordered would scatter the carriers and change their bands, which this calculation leaves out. The holes are so heavy that they may hop, and the Seebeck coefficient of a band then doesn't apply. The bands are taken as rigid, and as they are at 0 K. Whether the crystal can be doped so far, or survives these temperatures, isn't decided here.
